# Simulated properties of Li4Fe2SnBr14, polymorph S271

The nominal charges in Li4Fe2SnBr14 are Li +1, Fe +3, Sn +4 and Br -1. A structure search gave the polymorphs and their orderings their names. “The learned potential” is the interatomic potential of that search. Our DFT code, like VASP, is a plane-wave DFT code. r²SCAN+EpsX is a hybrid whose share of exact exchange is set by the crystal's calculated ε∞. These logs supplement a report on the compound, whose other calculations supply the inputs that aren't derived here.

S271, an ordered state, as relaxed in r²SCAN+rVV10 with no U, in fractional coordinates:
P-1; a 6.726, b 7.156, c 13.174, α 105.6, β 103.5, γ 90.5
Li 2i 0.062 0.202 0.633
Li 2i 0.634 0.394 0.779
Fe 2i 0.227 0.588 0.865
Sn 1f 0.500 0.000 0.500
Br 2i 0.377 0.346 0.573
Br 2i 0.517 0.750 0.850
Br 2i 0.057 0.437 0.286
Br 2i 0.247 0.957 0.310
Br 2i 0.209 0.849 0.564
Br 2i 0.308 0.260 0.843
Br 2i 0.864 0.260 0.976
Li has 6 Br at 2.66–3.09 Å; Fe has 4 Br at 2.31–2.38 Å; Sn has 6 Br at 2.62–2.63 Å.
By those neighbours, the Li polyhedra share edges with one another and form chains; no two Fe share an anion; no two Sn share an anion. All the bonds between cations and anions together form sheets.

A calculation below may use another cell or other axes, or relax the structure again.

## Magnetism of Li4Fe2SnBr14, polymorph S271

These runs look for the magnetic ground state. They fix a Hubbard U, try several fillings of the open shells, and go on to compare spin orders where there are any to compare.

Starting structure, polymorph S271, as r²SCAN+rVV10 relaxed it
atoms  volume (Å³ an atom)
21     28.186

Our DFT code, linear response in r²SCAN+U, polymorph S271, in a first state, with U in = Fe 4.0 eV, cell repeated 1×1×1
Crystal: 21 atoms, lattice volume = 591.911 Å³
Fe (atom 4 and its equivalents): n₀ = 5.9764, χ₀ = -0.3582 eV⁻¹, χ = -0.1478 eV⁻¹, U = 3.974 eV

Our DFT code, linear response in r²SCAN+U, polymorph S271, in the lowest state of the search below, with U in = Fe 3.97 eV, cell repeated 1×1×1
Crystal: 21 atoms, lattice volume = 591.911 Å³
Fe (atom 4 and its equivalents): n₀ = 5.9777, χ₀ = -0.3588 eV⁻¹, χ = -0.1478 eV⁻¹, U = 3.977 eV
Fe (atom 5 and its equivalents): n₀ = 5.9777, χ₀ = -0.3588 eV⁻¹, χ = -0.1479 eV⁻¹, U = 3.974 eV

U by element, polymorph S271. The U used comes from the state before the last search, as the mean over that element's sites, and the last column is how far it moves when recalculated in that search's lowest state
element  U used (eV)  from             change (eV)
Fe       3.97         linear response  0.01

Occupation-matrix control in r²SCAN+U, polymorph S271, Fe with 5 electrons: 5 of 5 starts converged (the shell has 1 high-spin filling), and the lowest 5 are listed
start                        above lowest (eV an ion)  gap (eV)  moments (μB)
↑ z2 xz yz x2-y2 xy, ↓ none  0.0000                    2.09      Fe +3.92,+3.92 Br |m| 0.00 to 0.14
↑ z2 xz yz x2-y2, ↓ x2-y2    0.0000                    2.09      Fe +3.92,+3.92 Br |m| 0.00 to 0.14
↑ z2 xz yz x2-y2, ↓ z2       0.0000                    2.09      Fe +3.92,+3.92 Br |m| 0.00 to 0.14
↑ z2 yz x2-y2, ↓ z2 x2-y2    1.9884                    1.02      Fe +1.28,+1.28
↑ z2 xz x2-y2, ↓ z2 x2-y2    1.9980                    0.87      Fe +1.26,+1.26

Our DFT code, U-ramping in r²SCAN+U, polymorph S271 (some columns)
ramp step   1: up U = 0.0000 eV  F+E_penalty+E_count = -54954.32628011 eV  (n_scf = 21, accepted)
ramp step   2: up U = 0.2500 eV  F+E_penalty+E_count = -54954.10505574 eV  (n_scf = 11, accepted)
ramp step   3: up U = 0.5000 eV  F+E_penalty+E_count = -54953.88554274 eV  (n_scf = 11, accepted)
ramp step   4: up U = 1.0000 eV  F+E_penalty+E_count = -54953.45171001 eV  (n_scf = 12, accepted)
ramp step   5: up U = 1.5000 eV  F+E_penalty+E_count = -54953.02489097 eV  (n_scf = 12, accepted)
ramp step   6: up U = 2.2500 eV  F+E_penalty+E_count = -54952.39800811 eV  (n_scf = 12, accepted)
ramp step   7: up U = 3.0000 eV  F+E_penalty+E_count = -54951.78733371 eV  (n_scf = 12, accepted)
ramp step   8: up U = 3.7500 eV  F+E_penalty+E_count = -54951.19300332 eV  (n_scf = 13, accepted)
ramp step   9: up U = 3.9700 eV  F+E_penalty+E_count = -54951.02177892 eV  (n_scf = 11, accepted)

The routes to the ground state at that U, polymorph S271. Each is named for its start, which the run is free to leave. The fillings tried have the nominal charge's count of electrons, or one within an electron of it. Where none of them beat the state that the search began with, an element's lowest filling is that state's
route                          E (eV)        gap (eV)  moments (μB)
lowest of all                  -54951.02636  2.316     Fe -3.92,+3.92 Br |m| 0.00 to 0.14
each element's lowest filling  -54951.02178  2.088     Fe +3.92,+3.92 Br |m| 0.00 to 0.14
Our code's search              -54951.02636  2.316     Fe -3.92,+3.92 Br |m| 0.00 to 0.14
U-ramping                      -54951.02178  2.089     Fe +3.92,+3.92 Br |m| 0.00 to 0.14

The state that goes on, after relaxation of the cell and atoms in r²SCAN+U+D4, polymorph S271
state      atoms  volume (Å³ an atom)  space group  E (eV)        gap (eV)  moments (μB)
filling 1  21     28.887               P-1          -54952.71406  2.024     Fe +3.95,+3.95 Br |m| 0.00 to 0.14

The primitive cell to which the supercells and wavevectors below refer, and its spins, polymorph S271
a =   6.8361  -0.0771   0.0571  (Å; length 6.837)
b =  -0.1679   7.1147   0.0756  (Å; length 7.117)
c =  -2.9452  -3.4257  12.4140  (Å; length 13.211)
element  fractional position   moment (μB)
Fe       0.2289 0.5634 0.8692  +3.96
Fe       0.7716 0.4370 0.1304  +3.95

Collinear spin orders in r²SCAN+U, polymorph S271: the lowest 14 of 24, each against parallel spins in its own supercell (rows of the matrix on the primitive cell)
supercell    spins     above parallel (meV a primitive cell)  gap (eV)
101/010/002  uudd      -7.229                                 2.17
200/010/001  uddu      -7.165                                 2.18
110/020/001  uddu      -5.284                                 2.14
101/011/002  uudd      -5.220                                 2.14
101/011/002  uddu      -5.072                                 2.22
110/020/001  uudd      -4.984                                 2.21
101/012/003  uududd    -4.908                                 2.13
101/011/004  uududdud  -4.854                                 2.15
103/013/004  uuuddddu  -4.848                                 2.16
101/012/003  uuuudd    -4.784                                 2.11
103/011/004  uuduuddd  -4.754                                 2.13
100/010/001  ud        -4.380                                 2.19
100/010/002  uudd      -4.271                                 2.19
101/012/003  ududdu    -3.550                                 2.13

The order that is called the lowest from here on, polymorph S271
uudd in 101/010/002

Heisenberg fit, E = −Σ J s·s′ over pairs of unit spins within 10.14 Å, polymorph S271: 24 orders, rms energy 4.282 meV, rms miss of an order that is left out 0.312 meV
pair   distance (Å)  pairs a cell  J (meV)         error (meV)
Fe–Fe  4.77–4.77     1             -1.107          0.053
Fe–Fe  5.33–5.33     1             0.005           0.062
Fe–Fe  6.84–6.84     3             -0.755          0.026
Fe–Fe  7.12–7.12     2             -0.055          0.031
Fe–Fe  7.47–7.47     1             -0.033          0.054
Fe–Fe  9.40–9.40     1             not determined
Fe–Fe  9.70–9.70     2             -0.023          0.025
Fe–Fe  10.00–10.00   1             not determined
Fe–Fe  10.04–10.04   2             -0.007          0.026
Fe–Fe  10.11–10.11   1             not determined

Our DFT code, HSE06, polymorph S271, the lowest order, run in supercell 101/010/002
Crystal: 42 atoms, lattice volume = 1213.274 Å³
Magnetization: 0.0000 μB (156.0000 up, 156.0000 down)
Absolute magnetization: 20.1898 μB (∫|ρ↑−ρ↓|, with the PAW one-centre terms)
E sigma→0 (E₀):  -109637.057384 eV

Our DFT code, HSE06, polymorph S271, a rival (ud in 100/010/001), run in supercell 101/010/002
Crystal: 42 atoms, lattice volume = 1213.274 Å³
Magnetization: 0.0000 μB (156.0000 up, 156.0000 down)
Absolute magnetization: 20.2001 μB (∫|ρ↑−ρ↓|, with the PAW one-centre terms)
E sigma→0 (E₀):  -109637.053211 eV

That rival above the lowest order, polymorph S271. It is the closest among the orders that fit one supercell with the lowest, kept their moments before the hybrid and differ from it in the fitted pairs' alignments. The hybrid's difference is rounded to a hundredth of a meV
functional  meV a primitive cell
r²SCAN+U    2.849
HSE06       2.090
other orders that lie below that rival in r²SCAN+U and weren't run in HSE06: 10, the nearest within 0.064 meV of the lowest

Classical Monte Carlo on the fitted couplings, without anisotropy, polymorph S271. Those that aren't determined keep the damped fit's own values. The order parameter m is the root of the spins' share in their strongest wavevector, and the other columns are the largest cell's. χ is from the net moment's mean square with nothing subtracted, so in a cell with a net moment it grows with the cell
T (K)  m, 512 spins  m, 1200 spins  m, 3584 spins  C (k_B a spin)  χ (μB/T a spin)  net moment / saturation  wavevector
1.46   0.848         0.866          0.837          1.10            0.0926           0.003                    0.5 0 0.5
1.93   0.787         0.777          0.801          1.03            0.0805           0.003                    0.5 0 0.5
2.39   0.720         0.679          0.814          1.18            0.0856           0.004                    0.5 0 0.5
3.17   0.646         0.631          0.583          1.13            0.0895           0.004                    0.5 0 0.375
4.21   0.578         0.559          0.561          0.88            0.09             0.005                    0.5 0 0.5
5.2    0.531         0.499          0.466          1.42            0.0963           0.006                    0.5 0 0.375
6.9    0.446         0.342          0.271          2.13            0.115            0.007                    0.5 0 0.375
9.16   0.246         0.181          0.116          0.97            0.114            0.008                    0.5 0 0.375
11.3   0.189         0.138          0.088          0.58            0.125            0.010                    0.5 0 0.25
15     0.165         0.113          0.071          0.30            0.115            0.011                    0.438 0 0

Peaks in that Monte Carlo, polymorph S271
spins  peak of m's variance (K)  maximum of smoothed C (K)  its height (k_B a spin)
512    3.04                      7.41                       1.69
1200   2.64                      7.41                       1.59
3584   4.62                      6.9                        1.88
peak of m's variance for 8 sets of couplings drawn from the fit's errors, each cooled through half as many temperatures, 512 spins (K): 6.98, 2.15, 5.35, 2.94, 3.99, 6.62, 7.79, 6.81
their standard deviation (K): 2.08
m at the lowest temperature (0.286 K), from the smallest cell to the largest: 0.973, 0.964, 0.975
the largest cell's strongest wavevector at the 41 temperatures below the peak: 0.5 0 0.5 at 40; 0.5 0 0.375 at 1
its highest m there: 0.975

The lowest order after its own relaxation in r²SCAN+U+D4, polymorph S271. A supercell has its own k-mesh, so this energy doesn't compare with the primitive cell's
state         atoms  volume (Å³ an atom)  space group  E (eV)         gap (eV)  moments (μB)
lowest order  42     28.887               P-1          -109905.44622  2.175     Fe +3.95,+3.95,-3.95,-3.95 Br |m| 0.00 to 0.14



Our DFT code, the lowest of the runs with spin–orbit coupling, polymorph S271. Fully relativistic potentials give this energy a zero of its own.
r²SCAN+U gives a shell that isn't half full too little orbital moment, in an f shell by several times, so its orbital and total moments here are unreliable
Magnetization: |M| = 0.0000 μB,  M = (+0.0000, -0.0000, -0.0000) μB
E sigma→0 (E₀):  -109780.733072 eV
--- Hubbard shell moments (per corrected site; Tr N in electrons; μ in μ_B) ---
  shell 0 (Fe): Tr N=5.9648  μ_S=(+0.9529, -3.4809, +1.7414)  μ_L=(+0.0266, -0.0874, +0.0411)  μ=(+0.9795, -3.5683, +1.7825)
  shell 1 (Fe): Tr N=5.9649  μ_S=(+0.9528, -3.4807, +1.7413)  μ_L=(+0.0266, -0.0875, +0.0411)  μ=(+0.9795, -3.5682, +1.7824)
  shell 2 (Fe): Tr N=5.9648  μ_S=(-0.9529, +3.4809, -1.7414)  μ_L=(-0.0266, +0.0874, -0.0411)  μ=(-0.9795, +3.5683, -1.7825)
  shell 3 (Fe): Tr N=5.9649  μ_S=(-0.9528, +3.4807, -1.7413)  μ_L=(-0.0266, +0.0875, -0.0411)  μ=(-0.9795, +3.5682, -1.7824)

Classical Monte Carlo on the fitted couplings, with an anisotropy of 0.0000, 0.9742, 1.1441 meV a spin (the principal values over the cell's 4 spins), polymorph S271. Those that aren't determined keep the damped fit's own values. The order parameter m is the root of the spins' share in their strongest wavevector, and the other columns are the largest cell's. χ is from the net moment's mean square with nothing subtracted, so in a cell with a net moment it grows with the cell
T (K)  m, 512 spins  m, 1200 spins  m, 3584 spins  C (k_B a spin)  χ (μB/T a spin)  net moment / saturation  wavevector
3.52   0.932         0.621          0.795          1.15            0.0685           0.004                    0.5 0 0.375
4.69   0.905         0.604          0.772          1.18            0.0753           0.005                    0.5 0 0.375
5.81   0.877         0.584          0.747          1.16            0.0706           0.005                    0.5 0 0.375
7.74   0.810         0.540          0.691          1.61            0.0801           0.007                    0.5 0 0.375
10     0.626         0.428          0.541          2.55            0.086            0.008                    0.5 0 0.375
12.8   0.212         0.153          0.100          1.03            0.0999           0.009                    0.5 0 0.375
17     0.160         0.113          0.070          0.38            0.105            0.011                    0.5 0 0.25
21.1   0.149         0.104          0.064          0.20            0.0905           0.011                    0.438 0.143 0.625

Peaks in that Monte Carlo, polymorph S271
spins  peak of m's variance (K)  maximum of smoothed C (K)  its height (k_B a spin)
512    10.63                     10.3                       3.29
1200   10.89                     10.3                       3.17
3584   10.93                     10.3                       3.03
peak of m's variance for 8 sets of couplings drawn from the fit's errors, each cooled through half as many temperatures, 512 spins (K): 11.75, 10.84, 9.97, 11.11, 10.21, 11.01, 11.33, 10.89
their standard deviation (K): 0.57
m at the lowest temperature (0.286 K), from the smallest cell to the largest: 0.995, 0.663, 0.849
the largest cell's strongest wavevector at the 54 temperatures below the peak: 0.5 0 0.375 at 54
its highest m there: 0.849

Our DFT code, high-frequency dielectric tensor by linear response in HSE06, polymorph S271, and the hybrid's share of exact exchange
  3.424    0.023   -0.033
  0.023    3.084    0.165
 -0.033    0.165    3.449
3 / trace = 3 / 9.957 = 0.301
Our DFT code warned that the k-mesh looks too coarse for this response.

On the structure relaxed in r2SCAN+EpsX+D4, polymorph S271 (42 atoms, P-1, 28.332 Å³ an atom). The gaps are between the points of a coarse k-mesh, and so are upper limits
method and order                E (eV)         gap (eV)  net moment (μB)  moments (μB)
r2SCAN+EpsX+D4, lowest order    -109887.99659  4.585     0.0              Fe +4.05,+4.05,-4.05,-4.05 Br |m| 0.00 to 0.14
r2SCAN+EpsX+D4, parallel spins  -109887.98334  4.423     20.0             Fe +4.05,+4.05,+4.05,+4.05 Br |m| 0.00 to 0.14
HSE06+D4, lowest order          -109644.98384  3.036     0.0              Fe +3.91,+3.91,-3.91,-3.91 Br |m| 0.00 to 0.15

The lowest order's own cell after that relaxation, and its moments over 0.3 μB, polymorph S271
a =   0.1725  -7.0611  -0.0429  (Å; length 7.063)
b =  -3.8641   3.5364 -12.4277  (Å; length 13.486)
c =  13.5751  -0.1647   0.1123  (Å; length 13.577)
element  fractional position   moment (μB)
Fe       0.4340 0.1311 0.6802  +4.05
Fe       0.5659 0.8693 0.3203  +4.05
Fe       0.4340 0.1311 0.1802  -4.05
Fe       0.5659 0.8693 0.8203  -4.05

### Limits

An order is the lowest only among the collinear ones that were tried, and on the one state of the open shells that they started from. Any temperature is for classical spins with fitted couplings. For an open f shell that isn't half filled, those leave out the shell's large anisotropy, and the temperature is no prediction.

## The Hubbard U of Li4Fe2SnBr14, polymorph S271

Semilocal functionals spread the electrons of a partly filled d or f shell too far, because each electron partly repels itself. DFT+U adds a penalty on fractional occupations of that shell, and its strength U has to come from somewhere. Here it is calculated in two ways, in VASP 6.6.1 with r²SCAN.

The structure is polymorph S271. These are its lattice vectors in Å, and its atoms with their fractional coordinates:

```
   6.7262    0.0087   -0.0086
  -0.0756    7.1552    0.0102
  -3.0612   -3.5991   12.2977
1 Li 0.0617 0.2020 0.6328
2 Li 0.9383 0.7980 0.3672
3 Li 0.6336 0.3942 0.7787
4 Li 0.3664 0.6058 0.2213
5 Fe 0.2271 0.5884 0.8650
6 Fe 0.7729 0.4116 0.1350
7 Br 0.3766 0.3459 0.5728
8 Br 0.5171 0.7503 0.8502
9 Br 0.0568 0.4372 0.2856
10 Br 0.4829 0.2497 0.1498
11 Br 0.2471 0.9567 0.3095
12 Br 0.2085 0.8489 0.5636
13 Br 0.9432 0.5628 0.7144
14 Br 0.3080 0.2602 0.8430
15 Br 0.8638 0.2604 0.9760
16 Br 0.1362 0.7396 0.0240
17 Br 0.6920 0.7398 0.1570
18 Br 0.6234 0.6541 0.4272
19 Br 0.7915 0.1511 0.4364
20 Br 0.7529 0.0433 0.6905
21 Sn 0.5000 0.0000 0.5000
```

### The U that matches a hybrid functional

A hybrid functional removes part of the same self-interaction error as a U does, with no parameter for each element. So one way to fix U is to ask at which value r²SCAN+U leaves the same moment on the open shell as HSE06 does. That moment measures how far the shell's electrons are shared with its neighbours. All these runs have the cell of 21 atoms, a 2×2×1 k-mesh and a cutoff of 500 eV, so that they can be compared directly. The U has Dudarev's form, in which it stands for U − J. Every run starts from the orbitals at U = 4 eV, directly or through its neighbours in U, and is restarted if it doesn't settle, sometimes from free atoms. The inputs shown are excerpts, and the cycles shown are the last start's last. HSE06 has PRECFOCK = Fast. In the tables of moments, ion 5 is Fe, ion 6 is Fe.

#### r²SCAN+U at U = 0 eV

```
DAV:   9    -0.281660245624E+03   -0.24704E-04   -0.25628E-04  2610   0.181E-01    0.321E-02
DAV:  10    -0.281660242912E+03    0.27122E-05   -0.19212E-05  1275   0.367E-02
   1 F= -.28166024E+03 E0= -.28166024E+03  d E =-.142290E-20  mag=    10.0000

 magnetization (x)
# of ion       s       p       d       f       tot
    5        0.019   0.048   3.748  -0.001   3.815
    6        0.019   0.048   3.748  -0.001   3.815
```

| Spin | Highest filled level (eV) | Lowest empty level (eV) |
| --- | --- | --- |
| 1 | -0.3401 | 1.8104 |
| 2 | -0.5545 | 1.2885 |

The gap is 1.2885 − (-0.3401) = 1.6286 eV.

#### r²SCAN+U at U = 2 eV

```
DAV:   9    -0.279668566525E+03   -0.80313E-04   -0.17442E-04  2400   0.214E-01    0.302E-02
DAV:  10    -0.279668565613E+03    0.91132E-06   -0.16807E-05  1335   0.396E-02
   1 F= -.27966857E+03 E0= -.27966857E+03  d E =-.447724E-24  mag=    10.0000

 magnetization (x)
# of ion       s       p       d       f       tot
    5        0.020   0.048   3.881  -0.000   3.949
    6        0.020   0.048   3.881  -0.000   3.949
```

| Spin | Highest filled level (eV) | Lowest empty level (eV) |
| --- | --- | --- |
| 1 | -0.4179 | 1.8284 |
| 2 | -0.5402 | 1.6732 |

The gap is 1.6732 − (-0.4179) = 2.0911 eV.

#### r²SCAN+U at U = 4 eV

```
ENCUT = 500
LASPH = True
LMAXMIX = 6
EDIFF = 2.1e-05
ISMEAR = 0
SIGMA = 0.03
ISPIN = 2
LDAU = True
LDAUTYPE = 2
LDAUL = -1 2 -1 -1
LDAUU = 0 4 0 0
LDAUJ = 0 0 0 0
METAGGA = R2SCAN
ISTART = 0
ICHARG = 2
```

```
DAV:  17    -0.277867495079E+03   -0.25425E-04   -0.45282E-05  1740   0.138E-01    0.241E-02
DAV:  18    -0.277867504997E+03   -0.99176E-05   -0.51131E-05  1635   0.978E-02
   1 F= -.27786750E+03 E0= -.27786750E+03  d E =-.502871E-20  mag=     9.9997

 magnetization (x)
# of ion       s       p       d       f       tot
    5        0.022   0.048   4.006  -0.000   4.076
    6        0.022   0.048   4.006  -0.000   4.076
```

| Spin | Highest filled level (eV) | Lowest empty level (eV) |
| --- | --- | --- |
| 1 | -0.4531 | 1.8436 |
| 2 | -0.5269 | 1.7896 |

The gap is 1.7896 − (-0.4531) = 2.2427 eV.

#### r²SCAN+U at U = 6 eV

```
DAV:   9    -0.276248921236E+03    0.46099E-04   -0.86201E-05  2040   0.123E-01    0.140E-02
DAV:  10    -0.276248908928E+03    0.12308E-04   -0.58381E-05  1455   0.741E-02
   1 F= -.27624891E+03 E0= -.27624891E+03  d E =-.480843E-12  mag=    10.0000

 magnetization (x)
# of ion       s       p       d       f       tot
    5        0.024   0.049   4.125  -0.000   4.197
    6        0.024   0.049   4.125  -0.000   4.197
```

| Spin | Highest filled level (eV) | Lowest empty level (eV) |
| --- | --- | --- |
| 1 | -0.4685 | 1.8614 |
| 2 | -0.5164 | 1.8319 |

The gap is 1.8319 − (-0.4685) = 2.3004 eV.

#### r²SCAN+U at U = 8 eV

```
DAV:   7    -0.274806515631E+03   -0.35873E-04   -0.11922E-03  2760   0.482E-01    0.786E-02
DAV:   8    -0.274806507575E+03    0.80554E-05   -0.77800E-05  1935   0.873E-02
   1 F= -.27480651E+03 E0= -.27480651E+03  d E =-.311572E-69  mag=    10.0000

 magnetization (x)
# of ion       s       p       d       f       tot
    5        0.026   0.050   4.236  -0.000   4.312
    6        0.026   0.050   4.236  -0.000   4.312
```

| Spin | Highest filled level (eV) | Lowest empty level (eV) |
| --- | --- | --- |
| 1 | -0.4680 | 1.8774 |
| 2 | -0.5026 | 1.8602 |

The gap is 1.8602 − (-0.4680) = 2.3282 eV.

#### r²SCAN+U at U = 10 eV

```
DAV:   9    -0.273533596353E+03    0.26542E-04   -0.84396E-05  1890   0.119E-01    0.178E-02
DAV:  10    -0.273533589091E+03    0.72621E-05   -0.24430E-05  1320   0.711E-02
   1 F= -.27353359E+03 E0= -.27353359E+03  d E =-.344809E-51  mag=    10.0000

 magnetization (x)
# of ion       s       p       d       f       tot
    5        0.028   0.052   4.340  -0.000   4.419
    6        0.028   0.052   4.340  -0.000   4.419
```

| Spin | Highest filled level (eV) | Lowest empty level (eV) |
| --- | --- | --- |
| 1 | -0.4667 | 1.8931 |
| 2 | -0.4954 | 1.8826 |

The gap is 1.8826 − (-0.4667) = 2.3493 eV.

#### HSE06

```
ENCUT = 500
LASPH = True
LMAXMIX = 6
EDIFF = 8.4e-05
ISMEAR = 0
SIGMA = 0.03
ISPIN = 2
GGA = PE
LHFCALC = True
HFSCREEN = 0.20787
ISTART = 1
ICHARG = 0
```

```
DAV:   6    -0.985925743489E+02   -0.11897E-03   -0.79842E-04  2448   0.447E-01    0.460E-01
DAV:   7    -0.985926342592E+02   -0.59910E-04   -0.90940E-05  1500   0.161E-01
   1 F= -.98592634E+02 E0= -.98592634E+02  d E =-.748695E-27  mag=    10.0000

 magnetization (x)
# of ion       s       p       d       f       tot
    5        0.015   0.050   3.895  -0.000   3.959
    6        0.015   0.050   3.895  -0.000   3.959
```

| Spin | Highest filled level (eV) | Lowest empty level (eV) |
| --- | --- | --- |
| 1 | -0.9115 | 2.0807 |
| 2 | -0.9539 | 1.9551 |

The gap is 1.9551 − (-0.9115) = 2.8666 eV.

#### Matching

HSE06's gap is 2.8666 eV, and the scan's gaps run from 1.6286 to 2.3493 eV. No two neighbouring runs with a gap and HSE06's spin state lie on either side of it, so the gap fixes no U.

Fe's mean moment is 3.8950 μB in HSE06, and 3.8810 and 4.0060 at U = 2 and 4 eV. So U = 2 + 2 × (3.8950 − 3.8810) / (4.0060 − 3.8810) = 2.22 eV. Atom by atom the same working gives 2.22, 2.22, and those that match have a standard deviation of 0.00 eV. The moment changes by 0.0625 μB per eV there, so its last printed digit is worth 0.02 eV. In quadrature these give ± 0.02 eV, which is numerical only.

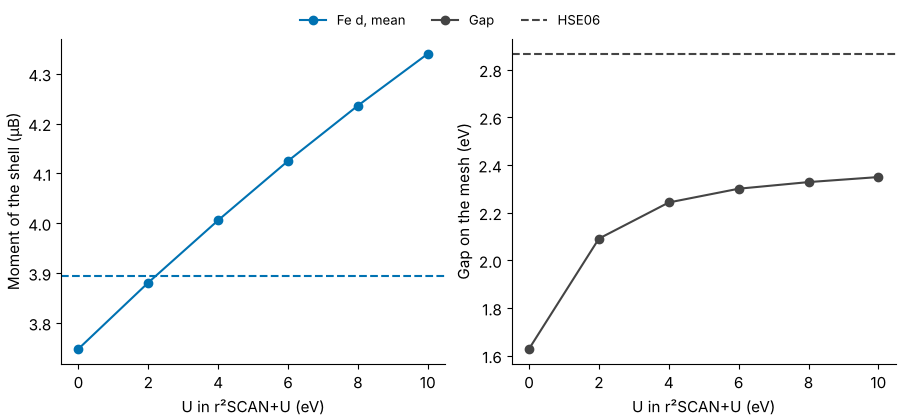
The open shell's moment (left) and the gap (right) in r²SCAN+U against U. The dashed lines are HSE06's values on the same cell and k-mesh.

### Linear response

The exact energy is straight between whole numbers of electrons, and a semilocal functional's is curved. DFT+U assumes that the same should hold for one shell. Linear response measures that curvature. The levels of one atom's shell are lowered by a small amount α, and the shell's electrons N are counted. With the density held the answer is χ₀ = dN/dα, which comes from the orbitals mixing anew, and in a metal also from their refilling. Once the density is self-consistent it is χ, which the electrons' repulsion has made smaller. Then U = 1/χ − 1/χ₀. In VASP the shift is LDAUTYPE = 3, whose LDAUU and LDAUJ lower the two spins' levels. It can't be joined with a U, so the state that answers is plain r²SCAN's. A meta-GGA's potential depends on the kinetic-energy density too, so that is held along with the density. The occupation matrices are held with them, which is why the bare count is read from the table of charges. Only the shifted atom's own answer is inverted, and not the matrix over all sites.

#### Fe (atom 6), in a cell of 21 atoms

The cell is the primitive one, which puts the shifted atom's nearest image 6.73 Å away, and the k-mesh is 3×3×2. The shifted atom is made a species of its own, so these outputs number the ions anew, with it as ion 1. Of the other Fe, ion 21 lies 4.91 Å from it.

The main lines of the ground state's input and its cycles, both from its last start if it needed several, the shell's occupation matrix for each spin, and the charges and moments:

```
ENCUT = 500
LASPH = True
LMAXMIX = 6
EDIFF = 4.2e-07
ISMEAR = 0
SIGMA = 0.03
ISPIN = 2
METAGGA = R2SCAN
LDAU = True
LDAUTYPE = 3
LDAUL = 2 -1 -1 -1 2
LDAUU = 0 0 0 0 0
LDAUJ = 0 0 0 0 0
ISTART = 0
ICHARG = 2
```

```
       N       E                     dE             d eps       ncg     rms          rms(c)
DAV:   1     0.153621477443E+04    0.15362E+04   -0.68165E+04  8142   0.375E+03
DAV:   2    -0.110014766239E+02   -0.15472E+04   -0.14611E+04  7983   0.114E+03
DAV:   3    -0.301667300139E+03   -0.29067E+03   -0.28164E+03  8049   0.313E+02
DAV:   4    -0.333061749623E+03   -0.31394E+02   -0.30925E+02  8160   0.113E+02
DAV:   5    -0.335344091221E+03   -0.22823E+01   -0.22474E+01  8025   0.332E+01
DAV:   6    -0.335590497278E+03   -0.24641E+00   -0.24312E+00  8133   0.118E+01    0.409E+01
DAV:   7    -0.281288619221E+03    0.54302E+02   -0.77597E+01  7440   0.160E+02    0.161E+01
DAV:   8    -0.282226963366E+03   -0.93834E+00   -0.10276E+01  8088   0.378E+01    0.148E+01
DAV:   9    -0.281786356754E+03    0.44061E+00   -0.15739E+00  7620   0.166E+01    0.101E+01
DAV:  10    -0.281600849010E+03    0.18551E+00   -0.16213E+00  7341   0.163E+01    0.422E+00
DAV:  11    -0.281678357382E+03   -0.77508E-01   -0.34479E-01  7632   0.105E+01    0.170E+00
DAV:  12    -0.281678919768E+03   -0.56239E-03   -0.29701E-02  7953   0.187E+00    0.119E+00
DAV:  13    -0.281676209857E+03    0.27099E-02   -0.45407E-02  7428   0.528E+00    0.506E-01
DAV:  14    -0.281676530102E+03   -0.32024E-03   -0.82418E-03  7656   0.188E+00    0.254E-01
DAV:  15    -0.281676243315E+03    0.28679E-03   -0.26471E-03  7701   0.773E-01    0.131E-01
DAV:  16    -0.281676392203E+03   -0.14889E-03   -0.72314E-04  7224   0.205E-01    0.351E-02
DAV:  17    -0.281676433937E+03   -0.41734E-04   -0.13228E-04  7530   0.108E-01    0.235E-02
DAV:  18    -0.281676434509E+03   -0.57157E-06   -0.35767E-05  7053   0.523E-02    0.175E-02
DAV:  19    -0.281676439249E+03   -0.47406E-05   -0.12785E-05  7152   0.795E-02    0.637E-03
DAV:  20    -0.281676434083E+03    0.51658E-05   -0.46427E-06  5892   0.215E-02    0.461E-03
DAV:  21    -0.281676432799E+03    0.12840E-05   -0.12534E-06  3741   0.135E-02    0.407E-03
DAV:  22    -0.281676432177E+03    0.62248E-06   -0.25440E-07  3246   0.102E-02    0.202E-03
DAV:  23    -0.281676430980E+03    0.11966E-05   -0.24751E-07  3282   0.878E-03    0.995E-04
DAV:  24    -0.281676430912E+03    0.68680E-07   -0.18391E-07  3255   0.974E-03
   1 F= -.28167643E+03 E0= -.28167643E+03  d E =-.410480E-15  mag=    10.0000
```

```
spin component  1
  0.9286 -0.0005 -0.0002 -0.0002  0.0014
 -0.0005  0.9275 -0.0004 -0.0001 -0.0009
 -0.0002 -0.0004  0.9287  0.0010  0.0008
 -0.0002 -0.0001  0.0010  0.9297  0.0009
  0.0014 -0.0009  0.0008  0.0009  0.9295
spin component  2
  0.1753 -0.0204 -0.0310 -0.0051  0.0491
 -0.0204  0.1248  0.0074 -0.0231 -0.0194
 -0.0310  0.0074  0.1961 -0.0038  0.0265
 -0.0051 -0.0231 -0.0038  0.2174  0.0064
  0.0491 -0.0194  0.0265  0.0064  0.1742
```

```
 total charge
# of ion       s       p       d       f       tot
    1        2.163   6.391   5.509   0.009  14.072
   21        2.163   6.391   5.509   0.009  14.072

 magnetization (x)
# of ion       s       p       d       f       tot
    1        0.019   0.048   3.748  -0.001   3.815
   21        0.019   0.048   3.748  -0.001   3.815
```

The two traces add to 4.6440 + 0.8878 = 5.5318 d electrons. The table of charges is a slightly different projection, and has 5.509. A run with the density held has this input, and a self-consistent one ICHARG = 1 in place of 11:

```
ENCUT = 500
LASPH = True
LMAXMIX = 6
EDIFF = 4.2e-07
ISMEAR = 0
SIGMA = 0.03
ISPIN = 2
METAGGA = R2SCAN
LDAU = True
LDAUTYPE = 3
LDAUL = 2 -1 -1 -1 2
LDAUU = 0.4 0.0 0.0 0.0 0.0
LDAUJ = 0.4 0.0 0.0 0.0 0.0
ISTART = 1
ICHARG = 11
```

With the density held, and LDAUU = 0 and LDAUJ = 0, which should give back the ground state:

```
DAV:   5    -0.281676430912E+03   -0.62355E-08   -0.61965E-08  2760   0.446E-03
DAV:   6    -0.281676430918E+03   -0.51296E-08   -0.51915E-08  2760   0.408E-03
   1 F= -.28167643E+03 E0= -.28167643E+03  d E =-.174512E-74  mag=    10.0000

 total charge
# of ion       s       p       d       f       tot
    1        2.163   6.391   5.509   0.009  14.072
   21        2.163   6.391   5.509   0.009  14.072

 magnetization (x)
# of ion       s       p       d       f       tot
    1        0.019   0.048   3.748  -0.001   3.815
   21        0.019   0.048   3.748  -0.001   3.815
```

With the density held, and LDAUU = 0.4 and LDAUJ = 0.4:

```
DAV:   5    -0.283918693015E+03   -0.13167E-06   -0.13175E-06  3417   0.152E-02
DAV:   6    -0.283918693061E+03   -0.45678E-07   -0.45616E-07  2895   0.108E-02
   1 F= -.28391869E+03 E0= -.28391869E+03  d E =-.142252E-80  mag=    10.0000

 total charge
# of ion       s       p       d       f       tot
    1        2.163   6.389   5.660   0.009  14.221
   21        2.163   6.391   5.508   0.009  14.071

 magnetization (x)
# of ion       s       p       d       f       tot
    1        0.019   0.050   3.621  -0.000   3.689
   21        0.019   0.048   3.749  -0.001   3.816
```

With the density held, and LDAUU = -0.4 and LDAUJ = -0.4:

```
DAV:   5    -0.279490232926E+03   -0.18591E-06   -0.18594E-06  3507   0.164E-02
DAV:   6    -0.279490232976E+03   -0.50213E-07   -0.50298E-07  2949   0.114E-02
   1 F= -.27949023E+03 E0= -.27949023E+03  d E =-.926560E-67  mag=    10.0000

 total charge
# of ion       s       p       d       f       tot
    1        2.163   6.394   5.380   0.009  13.946
   21        2.163   6.391   5.509   0.009  14.073

 magnetization (x)
# of ion       s       p       d       f       tot
    1        0.019   0.047   3.852  -0.001   3.917
   21        0.019   0.048   3.748  -0.001   3.814
```

Self-consistent, with LDAUU = 0.4 and LDAUJ = 0.4:

```
DAV:   9    -0.283896219663E+03   -0.97943E-06   -0.30255E-06  5451   0.279E-02    0.678E-03
DAV:  10    -0.283896219368E+03    0.29536E-06   -0.21776E-06  4542   0.159E-02
   1 F= -.28389622E+03 E0= -.28389622E+03  d E =-.494403E-67  mag=    10.0000

spin component  1
  0.9287 -0.0005 -0.0002 -0.0002  0.0014
 -0.0005  0.9277 -0.0004 -0.0001 -0.0009
 -0.0002 -0.0004  0.9288  0.0010  0.0009
 -0.0002 -0.0001  0.0010  0.9298  0.0009
  0.0014 -0.0009  0.0009  0.0009  0.9297
spin component  2
  0.1821 -0.0209 -0.0320 -0.0056  0.0509
 -0.0209  0.1301  0.0076 -0.0238 -0.0199
 -0.0320  0.0076  0.2037 -0.0039  0.0276
 -0.0056 -0.0238 -0.0039  0.2257  0.0067
  0.0509 -0.0199  0.0276  0.0067  0.1810
```

The traces are 4.6447 + 0.9226 = 5.5673.

Self-consistent, with LDAUU = -0.4 and LDAUJ = -0.4:

```
DAV:  10    -0.279470717090E+03    0.14490E-05   -0.85860E-07  3822   0.138E-02    0.419E-03
DAV:  11    -0.279470717368E+03   -0.27769E-06   -0.53603E-07  3264   0.157E-02
   1 F= -.27947072E+03 E0= -.27947072E+03  d E =-.105945E-49  mag=    10.0000

spin component  1
  0.9284 -0.0005 -0.0001 -0.0002  0.0013
 -0.0005  0.9274 -0.0004 -0.0000 -0.0009
 -0.0001 -0.0004  0.9285  0.0011  0.0008
 -0.0002 -0.0000  0.0011  0.9295  0.0009
  0.0013 -0.0009  0.0008  0.0009  0.9294
spin component  2
  0.1685 -0.0199 -0.0300 -0.0047  0.0474
 -0.0199  0.1197  0.0071 -0.0224 -0.0189
 -0.0300  0.0071  0.1886 -0.0037  0.0254
 -0.0047 -0.0224 -0.0037  0.2093  0.0061
  0.0474 -0.0189  0.0254  0.0061  0.1675
```

The traces are 4.6432 + 0.8536 = 5.4968.

With the density held, and LDAUU = 0.2 and LDAUJ = 0.2:

```
DAV:   5    -0.282789979463E+03   -0.44189E-07   -0.44155E-07  2967   0.110E-02
DAV:   6    -0.282789979486E+03   -0.22888E-07   -0.22898E-07  2742   0.795E-03
   1 F= -.28278998E+03 E0= -.28278998E+03  d E =-.100721E-77  mag=    10.0000

 total charge
# of ion       s       p       d       f       tot
    1        2.163   6.390   5.581   0.009  14.143
   21        2.163   6.391   5.508   0.009  14.072

 magnetization (x)
# of ion       s       p       d       f       tot
    1        0.019   0.049   3.688  -0.000   3.755
   21        0.019   0.048   3.749  -0.001   3.815
```

With the density held, and LDAUU = -0.2 and LDAUJ = -0.2:

```
DAV:   5    -0.280576870926E+03   -0.47075E-07   -0.46994E-07  2931   0.112E-02
DAV:   6    -0.280576870951E+03   -0.24760E-07   -0.24646E-07  2778   0.840E-03
   1 F= -.28057687E+03 E0= -.28057687E+03  d E =-.696889E-71  mag=    10.0000

 total charge
# of ion       s       p       d       f       tot
    1        2.163   6.392   5.442   0.009  14.007
   21        2.163   6.391   5.509   0.009  14.073

 magnetization (x)
# of ion       s       p       d       f       tot
    1        0.019   0.048   3.803  -0.001   3.869
   21        0.019   0.048   3.748  -0.001   3.815
```

Self-consistent, with LDAUU = 0.2 and LDAUJ = 0.2:

```
DAV:   9    -0.282784556817E+03    0.64176E-07   -0.64666E-07  3714   0.135E-02    0.220E-03
DAV:  10    -0.282784556956E+03   -0.13932E-06   -0.72111E-07  3606   0.115E-02
   1 F= -.28278456E+03 E0= -.28278456E+03  d E =-.695308E-66  mag=    10.0000

spin component  1
  0.9287 -0.0005 -0.0002 -0.0002  0.0014
 -0.0005  0.9276 -0.0004 -0.0001 -0.0009
 -0.0002 -0.0004  0.9288  0.0010  0.0009
 -0.0002 -0.0001  0.0010  0.9297  0.0009
  0.0014 -0.0009  0.0009  0.0009  0.9296
spin component  2
  0.1787 -0.0207 -0.0315 -0.0053  0.0500
 -0.0207  0.1274  0.0075 -0.0234 -0.0197
 -0.0315  0.0075  0.1999 -0.0039  0.0271
 -0.0053 -0.0234 -0.0039  0.2215  0.0066
  0.0500 -0.0197  0.0271  0.0066  0.1776
```

The traces are 4.6444 + 0.9051 = 5.5495.

Self-consistent, with LDAUU = -0.2 and LDAUJ = -0.2:

```
DAV:   9    -0.280571823547E+03    0.90513E-07   -0.31518E-07  3354   0.124E-02    0.216E-03
DAV:  10    -0.280571823362E+03    0.18493E-06   -0.22579E-07  3273   0.871E-03
   1 F= -.28057182E+03 E0= -.28057182E+03  d E =-.506666E-58  mag=    10.0000

spin component  1
  0.9285 -0.0005 -0.0002 -0.0002  0.0013
 -0.0005  0.9275 -0.0004 -0.0000 -0.0009
 -0.0002 -0.0004  0.9286  0.0010  0.0008
 -0.0002 -0.0000  0.0010  0.9296  0.0009
  0.0013 -0.0009  0.0008  0.0009  0.9295
spin component  2
  0.1719 -0.0202 -0.0305 -0.0049  0.0483
 -0.0202  0.1222  0.0072 -0.0228 -0.0192
 -0.0305  0.0072  0.1923 -0.0038  0.0260
 -0.0049 -0.0228 -0.0038  0.2133  0.0063
  0.0483 -0.0192  0.0260  0.0063  0.1708
```

The traces are 4.6437 + 0.8705 = 5.5142.

With the density held, and LDAUU = 0.4 and LDAUJ = -0.4:

```
DAV:   5    -0.283205373518E+03   -0.13997E-06   -0.13980E-06  3444   0.161E-02
DAV:   6    -0.283205373571E+03   -0.52900E-07   -0.52849E-07  2958   0.118E-02
   1 F= -.28320537E+03 E0= -.28320537E+03  d E =-.635102E-82  mag=    10.0000

 total charge
# of ion       s       p       d       f       tot
    1        2.163   6.393   5.404   0.009  13.969
   21        2.163   6.391   5.509   0.009  14.073

 magnetization (x)
# of ion       s       p       d       f       tot
    1        0.019   0.046   3.876  -0.001   3.941
   21        0.019   0.048   3.747  -0.001   3.814
```

With the density held, and LDAUU = -0.4 and LDAUJ = 0.4:

```
DAV:   5    -0.280203552423E+03   -0.17786E-06   -0.17789E-06  3480   0.155E-02
DAV:   6    -0.280203552466E+03   -0.43090E-07   -0.43066E-07  2886   0.104E-02
   1 F= -.28020355E+03 E0= -.28020355E+03  d E =-.151318E-65  mag=    10.0000

 total charge
# of ion       s       p       d       f       tot
    1        2.163   6.390   5.635   0.009  14.197
   21        2.163   6.391   5.508   0.009  14.071

 magnetization (x)
# of ion       s       p       d       f       tot
    1        0.019   0.051   3.596  -0.000   3.666
   21        0.019   0.048   3.749  -0.001   3.816
```

Self-consistent, with LDAUU = 0.4 and LDAUJ = -0.4:

```
DAV:  11    -0.283194678584E+03    0.10912E-05   -0.40063E-07  3435   0.130E-02    0.184E-03
DAV:  12    -0.283194678549E+03    0.35867E-07   -0.17427E-06  4308   0.114E-02
   1 F= -.28319468E+03 E0= -.28319468E+03  d E =-.803703E-57  mag=    10.0000

spin component  1
  0.9331 -0.0006 -0.0004 -0.0002  0.0015
 -0.0006  0.9317 -0.0003 -0.0003 -0.0009
 -0.0004 -0.0003  0.9333  0.0009  0.0010
 -0.0002 -0.0003  0.0009  0.9343  0.0008
  0.0015 -0.0009  0.0010  0.0008  0.9339
spin component  2
  0.1644 -0.0195 -0.0294 -0.0044  0.0463
 -0.0195  0.1164  0.0070 -0.0221 -0.0186
 -0.0294  0.0070  0.1839 -0.0038  0.0248
 -0.0044 -0.0221 -0.0038  0.2041  0.0059
  0.0463 -0.0186  0.0248  0.0059  0.1633
```

The traces are 4.6663 + 0.8321 = 5.4984.

Self-consistent, with LDAUU = -0.4 and LDAUJ = 0.4:

```
DAV:  13    -0.280190574279E+03    0.68713E-06   -0.91652E-07  3696   0.942E-03    0.160E-03
DAV:  14    -0.280190574151E+03    0.12815E-06   -0.47465E-07  3561   0.116E-02
   1 F= -.28019057E+03 E0= -.28019057E+03  d E =-.120533E-43  mag=    10.0000

spin component  1
  0.9235 -0.0004  0.0001 -0.0003  0.0011
 -0.0004  0.9228 -0.0005  0.0002 -0.0009
  0.0001 -0.0005  0.9235  0.0012  0.0007
 -0.0003  0.0002  0.0012  0.9244  0.0009
  0.0011 -0.0009  0.0007  0.0009  0.9246
spin component  2
  0.1869 -0.0213 -0.0327 -0.0059  0.0521
 -0.0213  0.1339  0.0077 -0.0242 -0.0203
 -0.0327  0.0077  0.2090 -0.0039  0.0284
 -0.0059 -0.0242 -0.0039  0.2315  0.0070
  0.0521 -0.0203  0.0284  0.0070  0.1858
```

The traces are 4.6188 + 0.9471 = 5.5659.

For shifts of ±0.4 eV, χ₀ = (5.660 − 5.380) / 0.8 = 0.35000 and χ = (5.5673 − 5.4968) / 0.8 = 0.08813 electrons per eV. So U = 1/χ − 1/χ₀ = 11.35 − 2.86 = 8.49 eV, which the rounding of the printed numbers leaves uncertain by 0.02.

The energy falls by Nα + χα²/2, so the last cycles' energies give the same quantities by another road: χ₀ = (2 × (-281.6764309) − (-283.9186931) − (-279.4902330)) / 0.4² = 0.35040, and χ = (2 × (-281.6764309) − (-283.8962194) − (-279.4707174)) / 0.4² = 0.08797. From these U = 8.51 eV.

For shifts of ±0.2 eV, χ₀ = (5.581 − 5.442) / 0.4 = 0.34750 and χ = (5.5495 − 5.5142) / 0.4 = 0.08825 electrons per eV. So U = 1/χ − 1/χ₀ = 11.33 − 2.88 = 8.45 eV, which the rounding of the printed numbers leaves uncertain by 0.04.

The energy falls by Nα + χα²/2, so the last cycles' energies give the same quantities by another road: χ₀ = (2 × (-281.6764309) − (-282.7899795) − (-280.5768710)) / 0.2² = 0.34972, and χ = (2 × (-281.6764309) − (-282.7845570) − (-280.5718234)) / 0.2² = 0.08796. From these U = 8.51 eV.

For Hund's J the two spins are counted apart. With the density held they are half the sum and half the difference of the charge and the moment.

| Run | Lowering of ↑ (eV) | Of ↓ (eV) | ↑ electrons | ↓ electrons |
| --- | --- | --- | --- | --- |
| bare | 0.4 | 0.4 | 4.6405 | 1.0195 |
| bare | -0.4 | -0.4 | 4.6160 | 0.7640 |
| bare | 0.4 | -0.4 | 4.6400 | 0.7640 |
| bare | -0.4 | 0.4 | 4.6155 | 1.0195 |
| screened | 0.4 | 0.4 | 4.6447 | 0.9226 |
| screened | -0.4 | -0.4 | 4.6432 | 0.8536 |
| screened | 0.4 | -0.4 | 4.6663 | 0.8321 |
| screened | -0.4 | 0.4 | 4.6188 | 0.9471 |

Half the sum of the two kinds of shift's slopes is the answer to ↑ alone, and half their difference that to ↓ alone. With a row for each spin that answers and a column for each that is shifted, χ₀ = [[0.0306, 0.0000], [0.0000, 0.3194]] and χ = [[0.0306, -0.0287], [-0.0288, 0.1150]]. Then f = χ⁻¹ − χ₀⁻¹ = [[10.01, 10.67], [10.67, 8.23]] eV, and J = (f↑↓ + f↓↑ − f↑↑ − f↓↓) / 4 = 0.77 eV. With no numerical error f↑↓ and f↓↑ would be equal. That formula weighs the two spins equally. Under opposite shifts they really change by a = 0.0594 and b = -0.1438 per eV, and with those weights J = −((f↑↑ − f↓↑)a + (f↑↓ − f↓↓)b) / (2(a − b)) = 0.96 eV. The latter is the one quoted, and moving the printed numbers at random by their rounding moves it by 0.041 eV.

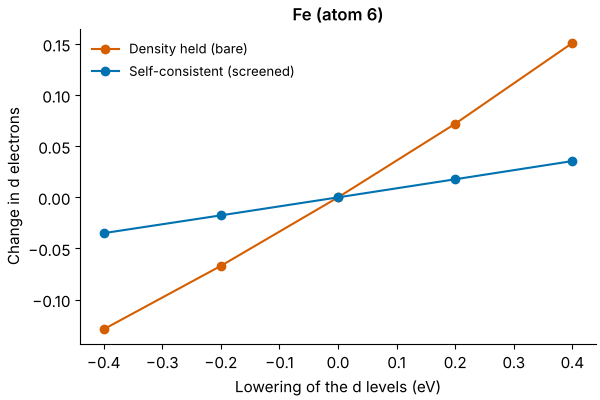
The electrons that one atom's shell gains as its levels are lowered, in the cell of 21 atoms. U is the inverse slope of the screened line less that of the bare one.

#### Results of the linear response

Fe (atom 6) has U = 8.49 eV in the cell of 21 atoms, from the counts. Its errors are 0.02 eV from the printed digits, 0.02 eV from the difference between counts and energies, 0.00 eV from halving the shift (by the energies), or 0.03 eV in quadrature. Its J is 0.96 ± 0.19 eV, with 0.04 from the printed digits, 0.19 from the weighting of the spins.

### The U that is adopted

All of this crystal's polymorphs share one U for each element, so that their results can be compared. It was fixed on polymorph S90, and is rounded to 0.1 eV. Fe takes the U that matches HSE06's moment, since a d shell's sharing of electrons with its neighbours sets bond lengths and magnetic couplings.

| Element | U (eV) | Fixed by |
| --- | --- | --- |
| Fe | 2.2 | HSE06's moment |

That U was fixed without the runs above, on state S90 of polymorph S90, which gave this scan.

| Functional | Fe d, mean (μB) | Gap (eV) |
| --- | --- | --- |
| r²SCAN+U, U = 0 eV | 3.750 | 1.573 |
| r²SCAN+U, U = 2 eV | 3.885 | 2.005 |
| r²SCAN+U, U = 4 eV | 4.011 | 2.162 |
| r²SCAN+U, U = 6 eV | 4.131 | 2.213 |
| r²SCAN+U, U = 8 eV | 4.242 | 2.237 |
| r²SCAN+U, U = 10 eV | 4.346 | 2.253 |
| HSE06 | 3.899 | 2.782 |

#### Matching, in state S90

HSE06's gap is 2.7817 eV, and the scan's gaps run from 1.5728 to 2.2526 eV. No two neighbouring runs with a gap and HSE06's spin state lie on either side of it, so the gap fixes no U.

Fe's mean moment is 3.8990 μB in HSE06, and 3.8850 and 4.0110 at U = 2 and 4 eV. So U = 2 + 2 × (3.8990 − 3.8850) / (4.0110 − 3.8850) = 2.22 eV. Atom by atom the same working gives 2.22, 2.22, and those that match have a standard deviation of 0.00 eV. The moment changes by 0.0630 μB per eV there, so its last printed digit is worth 0.02 eV. In quadrature these give ± 0.02 eV, which is numerical only.

### Wall times of this state's scan and responses

```
VASP, r²SCAN+U at U = 4 eV, begun from free atoms: 21 atoms, 2×2×1 k-mesh, 70 s with any restarts, on 60 CPU cores (Intel(R) Xeon(R) Processor)
VASP, r²SCAN+U at U = 2 eV, begun from another U's orbitals: 21 atoms, 2×2×1 k-mesh, 45 s with any restarts, on 60 CPU cores (Intel(R) Xeon(R) Processor)
VASP, r²SCAN+U at U = 0 eV, begun from another U's orbitals: 21 atoms, 2×2×1 k-mesh, 49 s with any restarts, on 60 CPU cores (Intel(R) Xeon(R) Processor)
VASP, r²SCAN+U at U = 6 eV, begun from another U's orbitals: 21 atoms, 2×2×1 k-mesh, 40 s with any restarts, on 60 CPU cores (Intel(R) Xeon(R) Processor)
VASP, r²SCAN+U at U = 8 eV, begun from another U's orbitals: 21 atoms, 2×2×1 k-mesh, 39 s with any restarts, on 60 CPU cores (Intel(R) Xeon(R) Processor)
VASP, r²SCAN+U at U = 10 eV, begun from another U's orbitals: 21 atoms, 2×2×1 k-mesh, 45 s with any restarts, on 60 CPU cores (Intel(R) Xeon(R) Processor)
VASP, HSE06, begun from r²SCAN+U's orbitals: 21 atoms, 2×2×1 k-mesh, 153 s with any restarts, on 48 CPU cores (Intel(R) Xeon(R) Processor)
VASP, r²SCAN's ground state, from free atoms: 21 atoms, 3×3×2 k-mesh, 280 s with any restarts, on 60 CPU cores (Intel(R) Xeon(R) Processor)
VASP, r²SCAN, with the density held, after a shift of 0 eV on atom 6: 21 atoms, 3×3×2 k-mesh, 32 s with any restarts, on 60 CPU cores (Intel(R) Xeon(R) Processor)
VASP, r²SCAN, with the density held, after a shift of 0.4 eV on atom 6: 21 atoms, 3×3×2 k-mesh, 38 s with any restarts, on 60 CPU cores (Intel(R) Xeon(R) Processor)
VASP, r²SCAN, with the density held, after a shift of -0.4 eV on atom 6: 21 atoms, 3×3×2 k-mesh, 37 s with any restarts, on 60 CPU cores (Intel(R) Xeon(R) Processor)
VASP, r²SCAN, self-consistent, after a shift of 0.4 eV on atom 6: 21 atoms, 3×3×2 k-mesh, 81 s with any restarts, on 60 CPU cores (Intel(R) Xeon(R) Processor)
VASP, r²SCAN, self-consistent, after a shift of -0.4 eV on atom 6: 21 atoms, 3×3×2 k-mesh, 85 s with any restarts, on 60 CPU cores (Intel(R) Xeon(R) Processor)
VASP, r²SCAN, with the density held, after a shift of 0.2 eV on atom 6: 21 atoms, 3×3×2 k-mesh, 37 s with any restarts, on 60 CPU cores (Intel(R) Xeon(R) Processor)
VASP, r²SCAN, with the density held, after a shift of -0.2 eV on atom 6: 21 atoms, 3×3×2 k-mesh, 37 s with any restarts, on 60 CPU cores (Intel(R) Xeon(R) Processor)
VASP, r²SCAN, self-consistent, after a shift of 0.2 eV on atom 6: 21 atoms, 3×3×2 k-mesh, 79 s with any restarts, on 60 CPU cores (Intel(R) Xeon(R) Processor)
VASP, r²SCAN, self-consistent, after a shift of -0.2 eV on atom 6: 21 atoms, 3×3×2 k-mesh, 76 s with any restarts, on 60 CPU cores (Intel(R) Xeon(R) Processor)
VASP, r²SCAN, with the density held, after opposite shifts of 0.4 eV on atom 6: 21 atoms, 3×3×2 k-mesh, 37 s with any restarts, on 60 CPU cores (Intel(R) Xeon(R) Processor)
VASP, r²SCAN, with the density held, after opposite shifts of -0.4 eV on atom 6: 21 atoms, 3×3×2 k-mesh, 37 s with any restarts, on 60 CPU cores (Intel(R) Xeon(R) Processor)
VASP, r²SCAN, self-consistent, after opposite shifts of 0.4 eV on atom 6: 21 atoms, 3×3×2 k-mesh, 90 s with any restarts, on 60 CPU cores (Intel(R) Xeon(R) Processor)
VASP, r²SCAN, self-consistent, after opposite shifts of -0.4 eV on atom 6: 21 atoms, 3×3×2 k-mesh, 105 s with any restarts, on 60 CPU cores (Intel(R) Xeon(R) Processor)
```

### Limits

The open shells' moments start parallel. That need not be the lowest spin order, so gaps in another order or on another k-mesh will differ. There is no spin–orbit coupling, and the atoms are held where r²SCAN+rVV10 put them. The runs leave out rVV10. A U belongs to the projectors on which it acts, here those of VASP's Fe_sv_GW, and doesn't carry over to another code or another PAW file. Only the atoms named were shifted. Any other kind of site may answer differently, which the errors leave out. A matched U is a fit to HSE06, and the linear response's is a curvature of r²SCAN's energy, so the two need not agree, and neither's error covers their difference. The response is from one cell only, whose size is untested, for Fe (atom 6). The adopted U was fixed earlier, on state S90 of polymorph S90, and can differ from this state's.

## Charges and bonding of Li4Fe2SnBr14 in polymorph S271

It is one ordered structure, in space group P-1.

Bader's analysis divides space at the surfaces across which the electron density has no gradient, so that each nucleus has a basin. The basins were found in the density of all electrons, rebuilt from the projector-augmented waves, with the weights of Yu and Trinkle in critic2. The smooth valence density was then added up in them, since a grid can't resolve the cusps at the nuclei.

The cell has 21 atoms, and these vectors in Å, which fix the axes x, y and z and all fractional coordinates: a₁ = (6.7262, 0.0087, -0.0086); a₂ = (-0.0756, 7.1552, 0.0102); a₃ = (-3.0612, -3.5991, 12.2977). The density is that of r²SCAN+rVV10 in VASP at 600 eV, on a 4×4×2 mesh of k-points, and is tabulated on a grid of 120×120×240 points. A Hubbard U − J of 2.2 eV on the d shell of Fe is added, as calculated in VASP for this composition, chosen within the range tried to match HSE06's moment, and the structure is kept as it was relaxed, without a U and with the relaxation's own spins. The spins are in the lowest collinear order that was found for a cell of 21 atoms, with opposed sublattices.

```
       N       E                     dE             d eps       ncg     rms          rms(c)
DAV:   1     0.144556517747E+04    0.14456E+04   -0.76991E+04 16230   0.403E+03
DAV:   2    -0.951193021510E+02   -0.15407E+04   -0.14620E+04 16035   0.107E+03
DAV:   3    -0.315994463376E+03   -0.22088E+03   -0.21829E+03 16800   0.233E+02
DAV:   4    -0.325119334535E+03   -0.91249E+01   -0.90746E+01 13095   0.399E+01
DAV:   5    -0.325744915926E+03   -0.62558E+00   -0.62310E+00 15915   0.182E+01
DAV:   6    -0.325761438965E+03   -0.16523E-01   -0.16459E-01 10620   0.189E+00    0.409E+01
DAV:   7    -0.274489943580E+03    0.51271E+02   -0.99885E+01 15570   0.190E+02    0.156E+01
DAV:   8    -0.275358034678E+03   -0.86809E+00   -0.82401E+00 15600   0.286E+01    0.154E+01
DAV:   9    -0.275198479655E+03    0.15956E+00   -0.53898E-01 16215   0.908E+00    0.135E+01
DAV:  10    -0.274836926520E+03    0.36155E+00   -0.33243E+00 14970   0.288E+01    0.361E+00
DAV:  11    -0.274915824268E+03   -0.78898E-01   -0.33563E-01 14010   0.688E+00    0.237E+00
DAV:  12    -0.274919077281E+03   -0.32530E-02   -0.29736E-02 16470   0.246E+00    0.159E+00
DAV:  13    -0.274921480401E+03   -0.24031E-02   -0.49409E-03 14655   0.117E+00    0.830E-01
DAV:  14    -0.274920748305E+03    0.73210E-03   -0.10695E-02 14640   0.177E+00    0.337E-01
DAV:  15    -0.274921391072E+03   -0.64277E-03   -0.22301E-03 14625   0.378E-01    0.103E-01
DAV:  16    -0.274921417683E+03   -0.26611E-04   -0.16678E-04 15990   0.225E-01    0.617E-02
DAV:  17    -0.274921447537E+03   -0.29853E-04   -0.18006E-04 13005   0.130E-01    0.240E-02
DAV:  18    -0.274921466200E+03   -0.18664E-04   -0.28678E-05 10725   0.660E-02    0.107E-02
DAV:  19    -0.274921469988E+03   -0.37880E-05   -0.57967E-06  6540   0.456E-02
   1 F= -.27492147E+03 E0= -.27492147E+03  d E =-.102296E-34  mag=     0.0000
```

This is critic2's table, with the atoms in order of atomic number. Volumes are in bohr³, each of 0.14818 Å³. The last column has the valence electrons in each basin, and the columns cp, ncp and mult, which label the sites, aren't used. Nor are Pop and Lap, the sums of the whole density and its Laplacian, which the cusps spoil.

```
* Integrated atomic properties
# Integrable properties 1 to 4
# Id   cp   ncp   Name  Z   mult     Volume            Pop             Lap          electrons
  1    1    1      Li   3   --   2.61601099E+01  2.09168673E+00  3.75369177E-02  2.09187359E+00
  2    2    1      Li   3   --   2.61601084E+01  2.09168673E+00  3.75367493E-02  2.09187360E+00
  3    3    2      Li   3   --   2.81860163E+01  2.08640331E+00 -6.35798461E-02  2.08622937E+00
  4    4    2      Li   3   --   2.81860199E+01  2.08640326E+00 -6.35792651E-02  2.08622938E+00
  5    5    3      Fe   26  --   8.19558247E+01  2.37640397E+01 -2.89841670E-01  1.45838614E+01
  6    6    3      Fe   26  --   8.19558588E+01  2.37640402E+01 -2.89840318E-01  1.45838619E+01
  7    7    4      Br   35  --   2.46056109E+02  3.42992877E+01  2.41087421E+00  7.59680187E+00
  8    8    5      Br   35  --   2.75499054E+02  5.62030711E+01 -5.67752327E+00  7.55646099E+00
  9    9    6      Br   35  --   2.61241134E+02  3.43239075E+01 -1.93952268E-01  7.62401776E+00
  10   10   5      Br   35  --   2.75499028E+02  5.62030709E+01 -5.67785834E+00  7.55646061E+00
  11   11   7      Br   35  --   2.43256020E+02  3.44598070E+01  2.45375182E+00  7.60053160E+00
  12   12   8      Br   35  --   2.48718020E+02  3.66071963E+01  1.66770104E+00  7.60495629E+00
  13   13   6      Br   35  --   2.61241139E+02  3.43239077E+01 -1.93955252E-01  7.62401802E+00
  14   14   9      Br   35  --   2.59261776E+02  3.61539466E+01 -1.86232111E-01  7.61612372E+00
  15   15   10     Br   35  --   2.77641206E+02  3.46401685E+01  8.05151081E-02  7.53032875E+00
  16   16   10     Br   35  --   2.77641191E+02  3.46401689E+01  8.04855759E-02  7.53032979E+00
  17   17   9      Br   35  --   2.59261753E+02  3.61539477E+01 -1.86362925E-01  7.61612385E+00
  18   18   4      Br   35  --   2.46056124E+02  3.42992877E+01  2.41097155E+00  7.59680208E+00
  19   19   8      Br   35  --   2.48718016E+02  3.66071960E+01  1.66780618E+00  7.60495597E+00
  20   20   7      Br   35  --   2.43256034E+02  3.44598068E+01  2.45315650E+00  7.60053189E+00
  21   21   11     Sn   50  --   9.84583225E+01  2.59445578E+02 -4.77610391E-01  1.22176285E+01
------------------------------------------------------------------------------------------------
  Sum                            3.99440886E+03  8.48704608E+02  2.36772935E-10  1.56000001E+02
```

critic2 took 9.0 s, reading the grids included, with 16 threads (AMD EPYC).

The basins hold 156.000 of the cell's 156 valence electrons, and fill 591.91 of its 591.91 Å³. An atom's charge is the valence count that the calculation gives it, less the electrons N in its basin. Its radius is that of a sphere of the basin's volume.

The moments are sums of VASP's spin density in soft-edged spheres round the atoms, as large as can be without overlapping (radii Fe 1.05 Å, Br 1.05 Å). They miss the spin between the spheres, so they can lie below VASP's projected moments.

| Site | Atoms | Fractional position | Valence | N | Charge (e) | Volume (Å³) | Radius (Å) | Moment in a sphere (μB) |
| --- | --- | --- | --- | --- | --- | --- | --- | --- |
| Li1 | 2 | 0.062 0.202 0.633 | 3 | 2.092 | +0.908 | 3.88 | 0.97 | 0.00, 0.00 |
| Li2 | 2 | 0.634 0.394 0.779 | 3 | 2.086 | +0.914 | 4.18 | 1.00 | 0.00, 0.00 |
| Fe | 2 | 0.227 0.588 0.865 | 16 | 14.584 | +1.416 | 12.14 | 1.43 | +3.91, -3.91 |
| Sn | 1 | 0.500 0.000 0.500 | 14 | 12.218 | +1.782 | 14.59 | 1.52 | 0.00 |
| Br1 | 2 | 0.377 0.346 0.573 | 7 | 7.597 | -0.597 | 36.46 | 2.06 | 0.00, 0.00 |
| Br2 | 2 | 0.517 0.750 0.850 | 7 | 7.556 | -0.556 | 40.82 | 2.14 | +0.14, -0.14 |
| Br3 | 2 | 0.057 0.437 0.286 | 7 | 7.624 | -0.624 | 38.71 | 2.10 | -0.11, +0.11 |
| Br4 | 2 | 0.247 0.957 0.310 | 7 | 7.601 | -0.601 | 36.05 | 2.05 | 0.00, 0.00 |
| Br5 | 2 | 0.209 0.849 0.564 | 7 | 7.605 | -0.605 | 36.86 | 2.06 | 0.00, 0.00 |
| Br6 | 2 | 0.308 0.260 0.843 | 7 | 7.616 | -0.616 | 38.42 | 2.09 | +0.12, -0.12 |
| Br7 | 2 | 0.864 0.260 0.976 | 7 | 7.530 | -0.530 | 41.14 | 2.14 | -0.14, +0.14 |

For an error bar the charges were found again in r²SCAN+U with lighter settings: 500 eV, a 2×2×1 mesh, a grid of 96×100×192 points and no rVV10.

```
* Integrated atomic properties
# Integrable properties 1 to 4
# Id   cp   ncp   Name  Z   mult     Volume            Pop             Lap          electrons
  1    1    1      Li   3   --   2.64096675E+01  2.09258981E+00  4.89131063E-03  2.09254134E+00
  2    2    1      Li   3   --   2.64096675E+01  2.09258981E+00  4.89131062E-03  2.09254134E+00
  3    3    2      Li   3   --   2.84769667E+01  2.08605055E+00 -6.90452423E-05  2.08669174E+00
  4    4    2      Li   3   --   2.84769667E+01  2.08605055E+00 -6.90452547E-05  2.08669174E+00
  5    5    3      Fe   26  --   8.17602287E+01  2.60915127E+01  1.00088945E+00  1.45831770E+01
  6    6    3      Fe   26  --   8.17602287E+01  2.60915127E+01  1.00088945E+00  1.45831770E+01
  7    7    4      Br   35  --   2.46001006E+02  3.46695086E+01 -7.37946940E-01  7.59586892E+00
  8    8    5      Br   35  --   2.75659572E+02  3.44456232E+01  1.24232014E+01  7.55700051E+00
  9    9    6      Br   35  --   2.61171566E+02  3.42263538E+01 -4.31642437E-01  7.62453305E+00
  10   10   5      Br   35  --   2.75659572E+02  3.44456232E+01  1.24232006E+01  7.55700051E+00
  11   11   7      Br   35  --   2.43063490E+02  3.41126200E+01 -1.20862805E+01  7.59882914E+00
  12   12   8      Br   35  --   2.48566710E+02  3.87482462E+01  1.59766679E+01  7.60361897E+00
  13   13   6      Br   35  --   2.61171566E+02  3.42263538E+01 -4.31642438E-01  7.62453305E+00
  14   14   9      Br   35  --   2.59207083E+02  3.48163018E+01  5.71461271E+00  7.61644273E+00
  15   15   10     Br   35  --   2.77605757E+02  3.51523183E+01 -2.22093041E+00  7.53068658E+00
  16   16   10     Br   35  --   2.77605757E+02  3.51523183E+01 -2.22093041E+00  7.53068658E+00
  17   17   9      Br   35  --   2.59207083E+02  3.48163018E+01  5.71461282E+00  7.61644273E+00
  18   18   4      Br   35  --   2.46001006E+02  3.46695086E+01 -7.37946939E-01  7.59586892E+00
  19   19   8      Br   35  --   2.48566710E+02  3.87482462E+01  1.59766679E+01  7.60361897E+00
  20   20   7      Br   35  --   2.43063490E+02  3.41126200E+01 -1.20862811E+01  7.59882914E+00
  21   21   11     Sn   50  --   9.85647719E+01  4.46260320E+02 -3.92867856E+01  1.22212184E+01
------------------------------------------------------------------------------------------------
  Sum                            3.99440886E+03  9.99142570E+02  9.67546043E-11  1.55999998E+02
```

Then they were found with those settings in the hybrid HSE06, with no U.

```
       N       E                     dE             d eps       ncg     rms          rms(c)
DAV:   1    -0.985795535590E+02   -0.98580E+02   -0.25625E+00  2100   0.187E+01    0.147E+00
DAV:   2    -0.985994324940E+02   -0.19879E-01   -0.17962E-01  2820   0.506E+00    0.115E+00
DAV:   3    -0.985983190818E+02    0.11134E-02   -0.93257E-03  2580   0.157E+00    0.815E-01
DAV:   4    -0.985966715422E+02    0.16475E-02   -0.35673E-03  2010   0.739E-01    0.579E-01
DAV:   5    -0.985964519924E+02    0.21955E-03   -0.19966E-03  1500   0.507E-01    0.430E-01
DAV:   6    -0.985965209987E+02   -0.69006E-04   -0.53533E-04  1050   0.404E-01    0.325E-01
DAV:   7    -0.985966576953E+02   -0.13670E-03   -0.14478E-03  1290   0.397E-01    0.242E-01
DAV:   8    -0.985967688141E+02   -0.11112E-03   -0.40423E-04  1080   0.248E-01    0.179E-01
DAV:   9    -0.985968361035E+02   -0.67289E-04   -0.21299E-04  1020   0.321E-01    0.132E-01
DAV:  10    -0.985968957833E+02   -0.59680E-04   -0.30214E-04  1050   0.209E-01    0.973E-02
DAV:  11    -0.985969332208E+02   -0.37437E-04   -0.14370E-04   990   0.285E-01    0.721E-02
DAV:  12    -0.985969605257E+02   -0.27305E-04   -0.11809E-04  1020   0.185E-01    0.539E-02
DAV:  13    -0.985969811097E+02   -0.20584E-04   -0.99700E-05   945   0.216E-01    0.400E-02
DAV:  14    -0.985969966873E+02   -0.15578E-04   -0.81047E-05   930   0.170E-01
   1 F= -.98596997E+02 E0= -.98596997E+02  d E =-.612988E-75  mag=    -0.0000
```

```
* Integrated atomic properties
# Integrable properties 1 to 4
# Id   cp   ncp   Name  Z   mult     Volume            Pop             Lap          electrons
  1    1    1      Li   3   --   2.68220392E+01  2.09998496E+00 -4.67996676E-03  2.09988618E+00
  2    2    1      Li   3   --   2.68220475E+01  2.09998549E+00 -4.68017021E-03  2.09988624E+00
  3    3    2      Li   3   --   2.89620391E+01  2.09316664E+00 -1.58914844E-01  2.09376675E+00
  4    4    2      Li   3   --   2.89620457E+01  2.09316698E+00 -1.58916423E-01  2.09376679E+00
  5    5    3      Fe   26  --   8.24781558E+01  2.61005406E+01  9.41960704E-01  1.45917358E+01
  6    6    3      Fe   26  --   8.24781385E+01  2.61005406E+01  9.41964233E-01  1.45917354E+01
  7    7    4      Br   35  --   2.45875971E+02  3.46688737E+01  4.93367021E-01  7.59534002E+00
  8    8    5      Br   35  --   2.75324581E+02  3.44413872E+01  1.38282033E+01  7.55300550E+00
  9    9    6      Br   35  --   2.60805272E+02  3.42222398E+01 -4.41228518E-01  7.62041528E+00
  10   10   5      Br   35  --   2.75324578E+02  3.44413877E+01  1.38281467E+01  7.55300552E+00
  11   11   7      Br   35  --   2.42938222E+02  3.41127678E+01 -1.24805355E+01  7.59904097E+00
  12   12   8      Br   35  --   2.48446842E+02  3.87481652E+01  1.57489803E+01  7.60356225E+00
  13   13   6      Br   35  --   2.60805276E+02  3.42222396E+01 -4.41230764E-01  7.62041515E+00
  14   14   9      Br   35  --   2.58998087E+02  3.48123240E+01  8.38048540E+00  7.61215126E+00
  15   15   10     Br   35  --   2.77364775E+02  3.51488423E+01 -2.38653312E+00  7.52765107E+00
  16   16   10     Br   35  --   2.77364770E+02  3.51488419E+01 -2.38651079E+00  7.52765089E+00
  17   17   9      Br   35  --   2.58998078E+02  3.48123245E+01  8.38034732E+00  7.61215126E+00
  18   18   4      Br   35  --   2.45875995E+02  3.46688727E+01  4.93430873E-01  7.59534044E+00
  19   19   8      Br   35  --   2.48446840E+02  3.87481656E+01  1.57489637E+01  7.60356218E+00
  20   20   7      Br   35  --   2.42938231E+02  3.41127672E+01 -1.24806647E+01  7.59904113E+00
  21   21   11     Sn   50  --   9.83768817E+01  4.46233000E+02 -4.78419547E+01  1.22068883E+01
------------------------------------------------------------------------------------------------
  Sum                            3.99440886E+03  9.99129584E+02 -4.73065143E-10  1.55999998E+02
```

The error bar is the root of the sum of the squares of the two changes in each element's mean. It covers the settings and the choice between these two functionals, and not the choice of how to divide space.

| Element | First run (e) | Lighter settings (e) | HSE06 (e) | ± |
| --- | --- | --- | --- | --- |
| Li | +0.911 | +0.910 | +0.903 | 0.007 |
| Fe | +1.416 | +1.417 | +1.408 | 0.009 |
| Sn | +1.782 | +1.779 | +1.793 | 0.015 |
| Br | -0.590 | -0.590 | -0.587 | 0.002 |

Hirshfeld's rule divides space otherwise. It shares the density at each point among the atoms in proportion to their free, neutral densities, and usually gives smaller charges. Here it was applied to the smooth valence density of the first run.

```
* Integrated atomic properties
# Integrable properties 1 to 4
# Id   cp   ncp   Name  Z   mult     Volume            Pop             Lap          electrons
  1    1    1      Li   3   --   1.10660591E+02  2.93944621E+00  1.81407381E+00  2.91237797E+00
  2    2    1      Li   3   --   1.10660591E+02  2.93944626E+00  1.81407387E+00  2.91237797E+00
  3    3    2      Li   3   --   1.21675899E+02  2.92036712E+00  1.83180634E+00  2.89585526E+00
  4    4    2      Li   3   --   1.21675899E+02  2.92036697E+00  1.83180640E+00  2.89585520E+00
  5    5    3      Fe   26  --   1.68587275E+02  2.48749890E+01  1.30930850E+00  1.56450471E+01
  6    6    3      Fe   26  --   1.68587275E+02  2.48749897E+01  1.30930790E+00  1.56450475E+01
  7    7    4      Br   35  --   2.05393511E+02  3.37913699E+01 -9.13951026E-01  7.10219408E+00
  8    8    5      Br   35  --   2.33067992E+02  5.57534645E+01 -7.61806765E-01  7.12469785E+00
  9    9    6      Br   35  --   2.11725481E+02  3.37867543E+01 -8.75496637E-01  7.10648122E+00
  10   10   5      Br   35  --   2.33067992E+02  5.57534644E+01 -7.61806589E-01  7.12469759E+00
  11   11   7      Br   35  --   2.03966642E+02  3.39484312E+01 -9.15312275E-01  7.10320160E+00
  12   12   8      Br   35  --   2.07041583E+02  3.60943723E+01 -9.35153119E-01  7.10565476E+00
  13   13   6      Br   35  --   2.11725481E+02  3.37867545E+01 -8.75496731E-01  7.10648141E+00
  14   14   9      Br   35  --   2.14338868E+02  3.56214263E+01 -8.68392474E-01  7.10304570E+00
  15   15   10     Br   35  --   2.31979596E+02  3.42183334E+01 -6.36475794E-01  7.12472615E+00
  16   16   10     Br   35  --   2.31979596E+02  3.42183338E+01 -6.36476066E-01  7.12472699E+00
  17   17   9      Br   35  --   2.14338868E+02  3.56214271E+01 -8.68392728E-01  7.10304574E+00
  18   18   4      Br   35  --   2.05393511E+02  3.37913699E+01 -9.13951203E-01  7.10219406E+00
  19   19   8      Br   35  --   2.07041583E+02  3.60943720E+01 -9.35152949E-01  7.10565465E+00
  20   20   7      Br   35  --   2.03966642E+02  3.39484309E+01 -9.15312322E-01  7.10320180E+00
  21   21   11     Sn   50  --   1.77533988E+02  2.60806698E+02  1.90279986E+00  1.35534364E+01
------------------------------------------------------------------------------------------------
  Sum                            3.99440886E+03  8.48704608E+02 -1.52511626E-09  1.56000001E+02
```

critic2 took 15.9 s, reading the grids included, with 16 threads (AMD EPYC).

| Element | Valence | Mean N | Hirshfeld charge (e) | Bader charge (e) |
| --- | --- | --- | --- | --- |
| Li | 3 | 2.904 | +0.096 | +0.911 |
| Fe | 16 | 15.645 | +0.355 | +1.416 |
| Sn | 14 | 13.553 | +0.447 | +1.782 |
| Br | 7 | 7.110 | -0.110 | -0.590 |

The nominal charges are oxidation states that were assumed with the composition, and not calculated, so they need not be this structure's. Against them the mean Bader charges are Li +0.91 for +1 (91%), Fe +1.42 for +3 (47%), Sn +1.78 for +4 (45%) and Br -0.59 for -1 (59%).

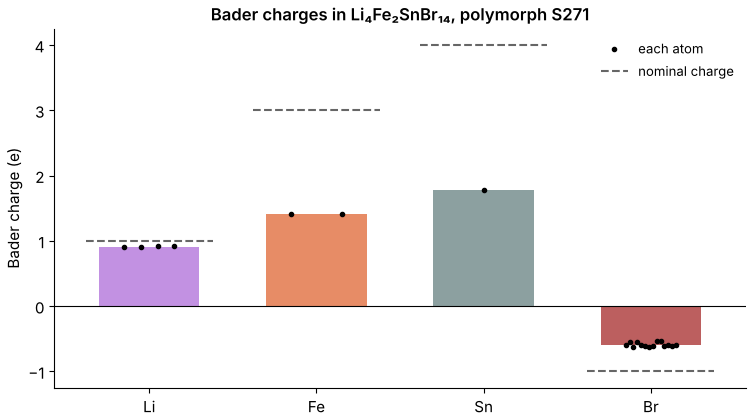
The Bader charge of each atom (dots) and each element's mean (bars), with the assumed nominal charges (dashed).

Neighbours are pairs with no third atom in the sphere that they span, and within 1.2 times either atom's nearest distance, with each distance scaled by the two covalent radii. A contact with under a fifth of the density of the densest one between the same elements is left out, as is one whose line dips twice. Along each pair's straight line the density of all electrons was interpolated, and its least value found. That lies close to the bond critical point of an unbent bond. It is low where closed shells touch, and higher where electrons are shared. Its place divides the distance into two radii.

| Pair | Distance (Å) | In the cell | Least density (e/Å³) | First radius (Å) | Second radius (Å) |
| --- | --- | --- | --- | --- | --- |
| Fe–Br7 | 2.308 | 2 | 0.585 | 1.04 | 1.27 |
| Fe–Br2 | 2.333 | 2 | 0.560 | 1.05 | 1.28 |
| Fe–Br6 | 2.371 | 2 | 0.518 | 1.07 | 1.30 |
| Fe–Br3 | 2.376 | 2 | 0.513 | 1.07 | 1.31 |
| Sn–Br4 | 2.619 | 2 | 0.425 | 1.20 | 1.41 |
| Sn–Br1 | 2.621 | 2 | 0.425 | 1.21 | 1.42 |
| Sn–Br5 | 2.633 | 2 | 0.415 | 1.21 | 1.42 |
| Li2–Br2 | 2.662 | 2 | 0.081 | 0.85 | 1.81 |
| Li2–Br4 | 2.684 | 2 | 0.077 | 0.86 | 1.83 |
| Li1–Br4 | 2.709 | 2 | 0.072 | 0.87 | 1.84 |
| Li1–Br1 | 2.711 | 2 | 0.072 | 0.87 | 1.84 |
| Li1–Br3 | 2.721 | 2 | 0.070 | 0.87 | 1.85 |
| Li1–Br5 | 2.723 | 4 | 0.070 | 0.87 | 1.85 |
| Li2–Br6 | 2.775 | 2 | 0.062 | 0.89 | 1.89 |
| Li2–Br1 | 2.784 | 2 | 0.061 | 0.89 | 1.89 |
| Li1–Br6 | 2.793 | 2 | 0.060 | 0.89 | 1.90 |
| Li2–Br3 | 2.800 | 2 | 0.058 | 0.90 | 1.90 |
| Li2–Br7 | 3.091 | 2 | 0.031 | 0.99 | 2.10 |

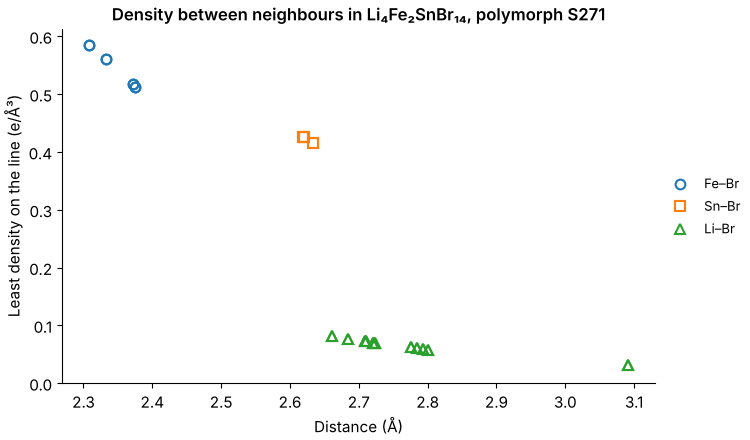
The least electron density on the straight line between each pair of neighbours, against their distance.

This is the density in e/Å³ along the densest contact of each pair of elements, against the share of the way from the first atom to the second.

| Share | Fe–Br, 2.31 Å | Sn–Br, 2.62 Å | Li–Br, 2.66 Å |
| --- | --- | --- | --- |
| 0.15 | 20.9 | 22.9 | 1.43 |
| 0.20 | 10.2 | 10.6 | 0.422 |
| 0.25 | 4.33 | 4.04 | 0.148 |
| 0.30 | 1.89 | 1.6 | 0.0852 |
| 0.35 | 0.969 | 0.775 | 0.0865 |
| 0.40 | 0.655 | 0.501 | 0.114 |
| 0.45 | 0.585 | 0.428 | 0.162 |
| 0.50 | 0.635 | 0.444 | 0.24 |
| 0.55 | 0.765 | 0.523 | 0.358 |
| 0.60 | 0.962 | 0.67 | 0.538 |
| 0.65 | 1.23 | 0.896 | 0.803 |
| 0.70 | 1.66 | 1.23 | 1.18 |
| 0.75 | 2.77 | 1.83 | 1.8 |
| 0.80 | 7.6 | 4.08 | 3.86 |
| 0.85 | 29.6 | 16.8 | 15.6 |

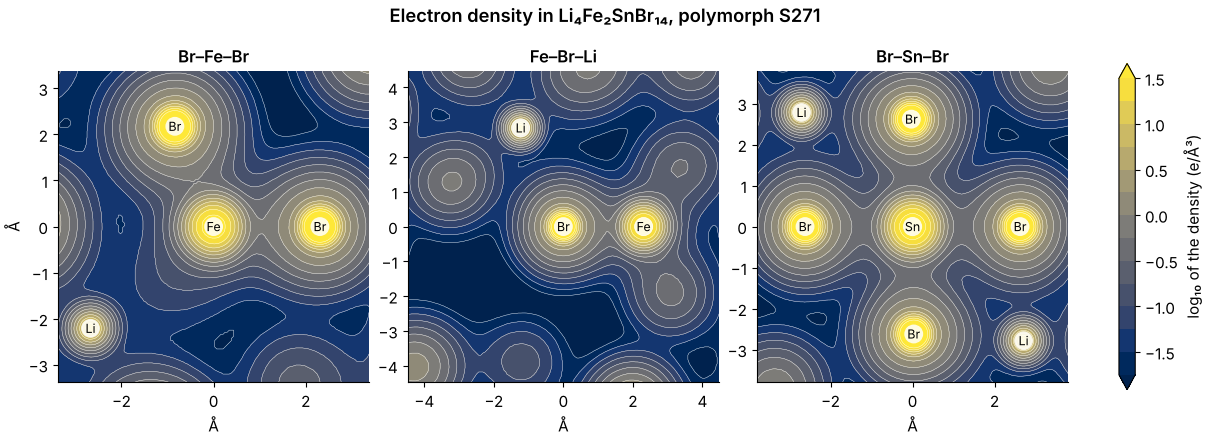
The density of all electrons in planes through Br–Fe–Br, Fe–Br–Li and Br–Sn–Br, with contours a quarter of a decade apart. Atoms within 0.35 Å of a plane are labelled.

The electron localisation function, ELF, is near 1 where electrons pair, 0.5 in a uniform gas, and near 0 between closed shells. It was found from the smooth valence orbitals, as the mean of the two spins', on a grid of 40×48×80 points, so it is only qualitative near a nucleus, and means nothing inside the cores. These are its values along the same lines.

| Share | Fe–Br | Sn–Br | Li–Br |
| --- | --- | --- | --- |
| 0.25 | 0.52 | 0.15 | 0.01 |
| 0.30 | 0.33 | 0.26 | 0.01 |
| 0.35 | 0.20 | 0.29 | 0.06 |
| 0.40 | 0.22 | 0.28 | 0.36 |
| 0.45 | 0.38 | 0.37 | 0.69 |
| 0.50 | 0.58 | 0.57 | 0.80 |
| 0.55 | 0.75 | 0.73 | 0.84 |
| 0.60 | 0.82 | 0.81 | 0.87 |
| 0.65 | 0.84 | 0.83 | 0.88 |
| 0.70 | 0.82 | 0.83 | 0.88 |
| 0.75 | 0.77 | 0.80 | 0.86 |

| Pair | Mean ELF where the density is least |
| --- | --- |
| Fe–Br | 0.39 |
| Sn–Br | 0.40 |
| Li–Br | 0.01 |

Its maxima above 0.6 that lie over 0.45 Å from every nucleus mark bonding pairs, lone pairs, or the closed outer shell of an anion or a cation. One this close to a heavy atom can lie inside its core. In a void with almost no density the function is unreliable. Those over 0.5 Å beyond the nearest atom's covalent radius aren't listed. This is the highest beside each site.

| Nearest site | ELF | Fractional position | Distance (Å) | Next nearest | Its distance (Å) |
| --- | --- | --- | --- | --- | --- |
| Br4 | 0.91 | 0.750 0.938 0.700 | 0.80 | Sn | 2.92 |
| Br1 | 0.91 | 0.375 0.396 0.525 | 0.80 | Sn | 2.92 |
| Br5 | 0.91 | 0.750 0.229 0.400 | 0.84 | Sn | 3.07 |
| Br3 | 0.91 | 0.075 0.333 0.300 | 0.82 | Fe | 2.79 |
| Br6 | 0.91 | 0.675 0.771 0.100 | 0.82 | Fe | 2.79 |
| Br2 | 0.91 | 0.425 0.188 0.088 | 0.82 | Fe | 2.67 |
| Br7 | 0.90 | 0.825 0.146 0.950 | 0.81 | Fe | 2.76 |

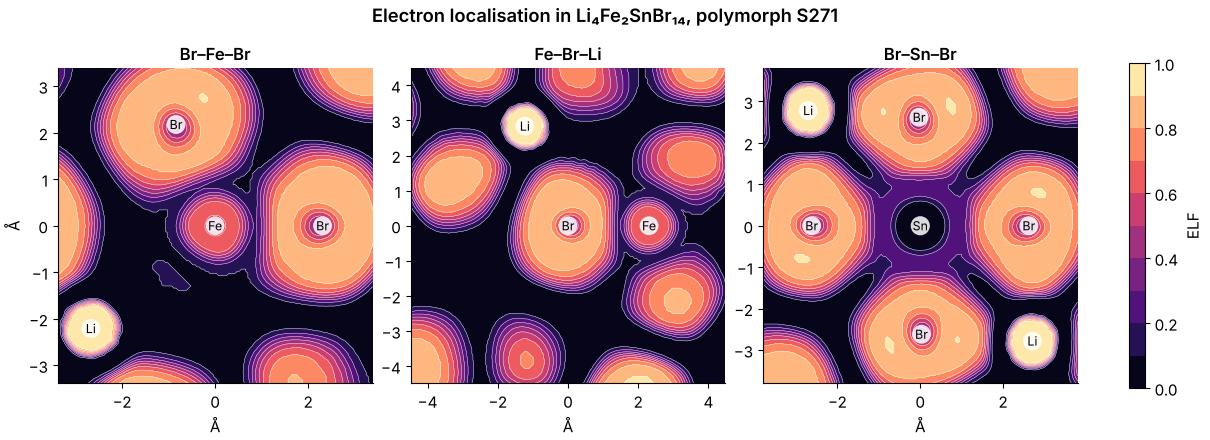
The electron localisation function of the valence electrons in planes through Br–Fe–Br, Fe–Br–Li and Br–Sn–Br. Atoms within 0.35 Å of a plane are labelled, and values inside their cores mean nothing. Any specks or ragged edges where the density is low are numerical noise.

VASP averages an electron's electrostatic energy in the smooth density over a small sphere round each nucleus. Between atoms of one element, a lower energy tends to bind the core electrons more tightly. It isn't a core level, which also feels exchange and correlation, and the true shape of the atom's own shells inside its sphere. So calculated core levels can split by more or less. These are VASP's values in eV, with the atoms in order of atomic number.

```
 average (electrostatic) potential at core
       1 -44.9513       2 -44.9513       3 -45.1574       4 -45.1574       5 -97.7880
       6 -97.7880       7 -69.3600       8 -69.1197       9 -69.3261      10 -69.1197
      11 -69.3983      12 -69.3332      13 -69.3261      14 -69.3027      15 -69.0505
      16 -69.0505      17 -69.3027      18 -69.3600      19 -69.3332      20 -69.3983
      21 -86.4375
```

| Site | Energy at the core (eV) | Below the element's mean (eV) | Madelung potential of the Bader charges (V) | Of the nominal charges (V) |
| --- | --- | --- | --- | --- |
| Li1 | -44.951 | -0.10 | -6.24 | -7.40 |
| Li2 | -45.157 | +0.10 | -6.38 | -7.63 |
| Fe | -97.788 | 0.00 | -10.66 | -21.91 |
| Sn | -86.438 | 0.00 | -11.89 | -25.69 |
| Br1 | -69.360 | +0.09 | +6.19 | +10.64 |
| Br2 | -69.120 | -0.15 | +4.76 | +8.86 |
| Br3 | -69.326 | +0.06 | +6.07 | +9.73 |
| Br4 | -69.398 | +0.13 | +6.06 | +10.14 |
| Br5 | -69.333 | +0.06 | +6.18 | +10.43 |
| Br6 | -69.303 | +0.03 | +6.45 | +10.55 |
| Br7 | -69.050 | -0.22 | +4.57 | +9.01 |

The Madelung potentials are Ewald sums over point charges at the other nuclei. A higher one binds electrons more tightly, but it leaves out the atom's own charge and the shapes of its neighbours, so it need not follow small shifts. Their energy, E = ½ Σ qV, is -2.91 eV per atom with the Bader charges and -9.59 with the nominal ones.

## Thermal expansion and heat capacity of polymorph S271

The phonons here are calculated in the learned interatomic potential that was used for the structure search.

A harmonic crystal doesn't expand. A real one does because its frequencies change with strain, so that straining it can lower the phonons' free energy at the cost of some elastic energy. Two routes are taken. The first expands to first order about the static structure, which gives every direction. The second finds the least of the free energy over several volumes, which also gives the bulk modulus against temperature, but it keeps the static shape of the cell at each volume. Neither includes the change of frequency that the phonons' own amplitudes bring.

### Polymorph S271

The structure (P-1, 21 atoms) was taken from DFT and relaxed again in the learned potential, since phonons need a structure at rest in the forces that are used. Its volume went from 28.186 to 27.596 Å³ per atom, a change of −2.1%, and the furthest that an atom moved within the cell was 0.408 Å. The conventional cell is then a = 6.777, b = 6.750 and c = 13.559 Å, with α = 106.7°, β = 99.6° and γ = 95.2°.

The force constants come from moving each of the 21 atoms of the primitive cell by ±0.02 Å along three axes, in a supercell of 189 atoms whose shortest repeat is 18.7 Å. On a mesh of 12×12×6 wave vectors, which avoids Γ, the frequencies reach 9.88 THz and average 4.12 THz. As interpolated, the lowest is imaginary, at 0.24i THz, and the 0.04% of the modes that are imaginary or under 0.1 THz are left out of every sum.

The softest interpolated modes were calculated again in supercells that hold their wave vectors, which are given in the conventional cell's reciprocal axes.

| q | Atoms in the supercell | Lowest mode as interpolated (THz) | Calculated directly (THz) |
| --- | --- | --- | --- |
| (0, 1/2, 1/2) | 42 | 0.27i | 0.18 |

The mesh's modes are spread as follows, per atom of the crystal. Each mode is divided among the elements by their shares of its kinetic energy.

| Frequency (THz) | All | Li | Fe | Br | Sn |
| --- | --- | --- | --- | --- | --- |
| 0.00 to 0.33 | 0.0069 | 0.0001 | 0.0005 | 0.0057 | 0.0006 |
| 0.33 to 0.66 | 0.0337 | 0.0007 | 0.0027 | 0.0277 | 0.0027 |
| 0.66 to 0.99 | 0.0980 | 0.0016 | 0.0093 | 0.0818 | 0.0054 |
| 0.99 to 1.32 | 0.1953 | 0.0024 | 0.0147 | 0.1681 | 0.0102 |
| 1.32 to 1.65 | 0.2168 | 0.0027 | 0.0129 | 0.1916 | 0.0097 |
| 1.65 to 1.98 | 0.2482 | 0.0027 | 0.0162 | 0.2210 | 0.0083 |
| 1.98 to 2.31 | 0.1599 | 0.0026 | 0.0056 | 0.1500 | 0.0017 |
| 2.31 to 2.64 | 0.2216 | 0.0033 | 0.0122 | 0.2035 | 0.0025 |
| 2.64 to 2.96 | 0.0896 | 0.0014 | 0.0054 | 0.0818 | 0.0010 |
| 2.96 to 3.29 | 0.2658 | 0.0057 | 0.0158 | 0.2355 | 0.0088 |
| 3.29 to 3.62 | 0.2227 | 0.0041 | 0.0026 | 0.1935 | 0.0225 |
| 3.62 to 3.95 | 0.0023 | 0.0001 | 0.0000 | 0.0019 | 0.0004 |
| 3.95 to 4.28 | 0.0355 | 0.0066 | 0.0001 | 0.0288 | 0.0000 |
| 4.28 to 4.61 | 0.1119 | 0.0611 | 0.0012 | 0.0495 | 0.0000 |
| 4.61 to 4.94 | 0.0431 | 0.0255 | 0.0006 | 0.0170 | 0.0000 |
| 5.27 to 5.60 | 0.0833 | 0.0537 | 0.0023 | 0.0220 | 0.0053 |
| 5.60 to 5.93 | 0.1657 | 0.0773 | 0.0018 | 0.0768 | 0.0098 |
| 5.93 to 6.26 | 0.1339 | 0.0308 | 0.0012 | 0.0969 | 0.0050 |
| 6.26 to 6.59 | 0.0526 | 0.0310 | 0.0012 | 0.0144 | 0.0060 |
| 6.59 to 6.92 | 0.0771 | 0.0462 | 0.0035 | 0.0166 | 0.0107 |
| 6.92 to 7.25 | 0.0374 | 0.0212 | 0.0031 | 0.0073 | 0.0058 |
| 7.25 to 7.58 | 0.0335 | 0.0232 | 0.0029 | 0.0048 | 0.0026 |
| 7.58 to 7.91 | 0.0658 | 0.0351 | 0.0059 | 0.0124 | 0.0123 |
| 7.91 to 8.24 | 0.0615 | 0.0274 | 0.0153 | 0.0132 | 0.0057 |
| 8.24 to 8.57 | 0.0632 | 0.0245 | 0.0219 | 0.0147 | 0.0021 |
| 8.57 to 8.89 | 0.0545 | 0.0231 | 0.0181 | 0.0115 | 0.0018 |
| 8.89 to 9.22 | 0.0308 | 0.0152 | 0.0093 | 0.0057 | 0.0005 |
| 9.22 to 9.55 | 0.1035 | 0.0255 | 0.0525 | 0.0249 | 0.0006 |
| 9.55 to 9.88 | 0.0850 | 0.0168 | 0.0468 | 0.0207 | 0.0007 |

#### Heat capacity and entropy

With x = hν/kT, a mode adds k·x²eˣ/(eˣ − 1)² to the heat capacity, k[x/(eˣ − 1) − ln(1 − e⁻ˣ)] to the entropy, and hν/2 + kT ln(1 − e⁻ˣ) to the free energy. These are averaged over the mesh, and given per atom. The mean square frequency is 23.98 THz², which corresponds to a Debye temperature of (h/k)·√(5⟨ν²⟩/3) = 303 K.

| T (K) | Free energy (meV) | Energy (meV) | Entropy (k) | Cv (k) | Cv (J/(g K)) |
| --- | --- | --- | --- | --- | --- |
| 0 | 25.58 | 25.58 | 0.0000 | 0.0000 | 0.0000 |
| 30 | 25.23 | 26.34 | 0.4292 | 0.7757 | 0.0984 |
| 40 | 24.74 | 27.14 | 0.6956 | 1.0820 | 0.1372 |
| 50 | 24.03 | 28.19 | 0.9653 | 1.3374 | 0.1696 |
| 75 | 21.25 | 31.62 | 1.6050 | 1.8190 | 0.2307 |
| 100 | 17.16 | 35.91 | 2.1761 | 2.1454 | 0.2721 |
| 125 | 11.92 | 40.79 | 2.6802 | 2.3668 | 0.3001 |
| 150 | 5.65 | 46.06 | 3.1259 | 2.5184 | 0.3194 |
| 200 | −9.49 | 57.35 | 3.8782 | 2.7002 | 0.3424 |
| 250 | −27.57 | 69.21 | 4.4923 | 2.7979 | 0.3548 |
| 300 | −48.06 | 81.40 | 5.0079 | 2.8553 | 0.3621 |
| 350 | −70.62 | 93.79 | 5.4510 | 2.8915 | 0.3667 |
| 400 | −94.96 | 106.30 | 5.8387 | 2.9156 | 0.3698 |
| 450 | −120.87 | 118.90 | 6.1832 | 2.9325 | 0.3719 |
| 500 | −148.19 | 131.56 | 6.4928 | 2.9448 | 0.3735 |
| 600 | −206.53 | 157.02 | 7.0313 | 2.9610 | 0.3755 |
| 700 | −269.14 | 182.58 | 7.4885 | 2.9709 | 0.3768 |
| 800 | −335.42 | 208.21 | 7.8857 | 2.9773 | 0.3776 |
| 900 | −404.92 | 233.88 | 8.2366 | 2.9818 | 0.3781 |
| 1000 | −477.27 | 259.59 | 8.5510 | 2.9850 | 0.3785 |

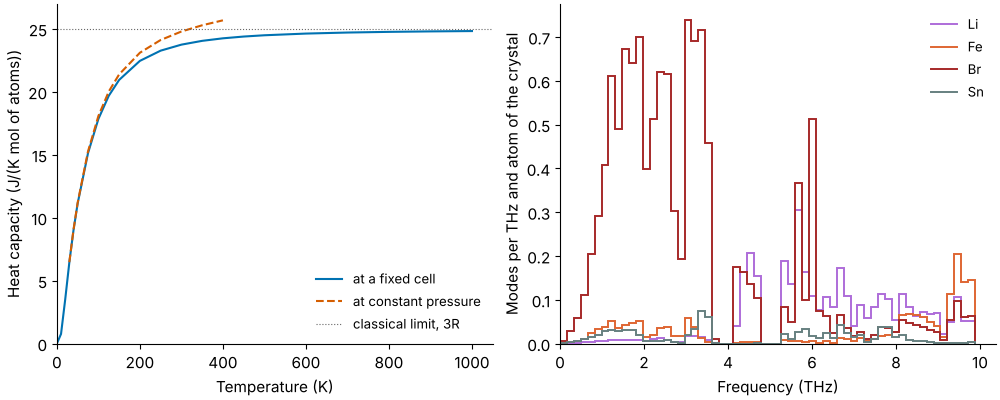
The lattice's heat capacity in S271 (left), and the density of the phonons from which it comes, divided among the elements by their shares of each mode's kinetic energy (right). The curve at constant pressure ends before the strain from warming passes 1.7% in the mean or 3% in one direction.

#### Stiffness

The cell was strained by ±0.6% in each of the six Voigt directions, with shears as engineering strains, and its atoms were relaxed each time. x, y and z are the Cartesian axes in which the conventional cell's unit vectors are a = (0.999, −0.038, 0.020), b = (−0.053, 0.998, −0.031), c = (−0.196, −0.268, 0.943). Stresses are in GPa, and positive in tension.

| Strain | xx | yy | zz | yz | xz | xy | Energy (meV/atom) | Largest shift (Å) |
| --- | --- | --- | --- | --- | --- | --- | --- | --- |
| +xx | 0.179 | 0.035 | 0.048 | 0.006 | −0.008 | −0.007 | 0.096 | 0.014 |
| −xx | −0.190 | −0.036 | −0.052 | −0.006 | 0.010 | 0.007 | 0.100 | 0.014 |
| +yy | 0.035 | 0.084 | 0.055 | −0.004 | 0.009 | −0.014 | 0.046 | 0.021 |
| −yy | −0.037 | −0.091 | −0.058 | 0.005 | −0.010 | 0.016 | 0.049 | 0.021 |
| +zz | 0.049 | 0.054 | 0.194 | 0.032 | −0.014 | 0.012 | 0.104 | 0.014 |
| −zz | −0.051 | −0.059 | −0.205 | −0.034 | 0.016 | −0.014 | 0.108 | 0.014 |
| +yz | 0.006 | −0.005 | 0.033 | 0.025 | 0.002 | 0.005 | 0.015 | 0.014 |
| −yz | −0.006 | 0.004 | −0.034 | −0.025 | −0.002 | −0.006 | 0.015 | 0.014 |
| +xz | −0.010 | 0.009 | −0.016 | 0.002 | 0.061 | 0.008 | 0.034 | 0.008 |
| −xz | 0.008 | −0.010 | 0.015 | −0.002 | −0.061 | −0.008 | 0.034 | 0.009 |
| +xy | −0.007 | −0.016 | 0.012 | 0.006 | 0.008 | 0.029 | 0.017 | 0.012 |
| −xy | 0.007 | 0.014 | −0.013 | −0.005 | −0.008 | −0.028 | 0.017 | 0.013 |

Each column of the stiffness is the difference between two such stresses over 0.012. So C₁₁ = (0.179 − (−0.190))/0.012 = 30.8 GPa. Making the matrix symmetric and giving it the relaxed structure's symmetry changes no entry by more than 0.1 GPa.

| C (GPa) | xx | yy | zz | yz | xz | xy |
| --- | --- | --- | --- | --- | --- | --- |
| xx | 30.8 | 6.0 | 8.4 | 1.0 | −1.5 | −1.1 |
| yy | 6.0 | 14.5 | 9.5 | −0.8 | 1.6 | −2.5 |
| zz | 8.4 | 9.5 | 33.3 | 5.5 | −2.5 | 2.1 |
| yz | 1.0 | −0.8 | 5.5 | 4.1 | 0.4 | 0.9 |
| xz | −1.5 | 1.6 | −2.5 | 0.4 | 10.2 | 1.3 |
| xy | −1.1 | −2.5 | 2.1 | 0.9 | 1.3 | 4.7 |

Its least eigenvalue is 1.9 GPa, so it resists every strain. Its inverse is the compliance S, and one over the sum of S's upper left nine entries is the static bulk modulus under even pressure, 11.1 GPa.

#### Grüneisen parameters

The force constants were calculated again in each of the twelve strained cells. A mode with eigenvector e and angular frequency ω then has γᵢ = −⟨e|∂D/∂εᵢ|e⟩/(2ω²) = −∂ln ω/∂εᵢ, where D is the dynamical matrix, and its volume parameter is the mean of γ along x, y and z. The optical modes at Γ are these. Modes within 0.005 THz share their mean. No separate long-range electric term is added to the phonons, so the splitting of longitudinal from transverse optical modes is missing at Γ and rough near it.

| Mode | THz | Mostly | γ xx | γ yy | γ zz | γ volume |
| --- | --- | --- | --- | --- | --- | --- |
| 4 | 0.91 | Br 88% | 0.81 | 1.92 | 2.84 | 1.86 |
| 5 | 0.97 | Br 81% | 1.50 | 2.80 | 2.85 | 2.38 |
| 6 | 1.04 | Br 85% | 1.34 | 1.65 | 2.80 | 1.93 |
| 7 | 1.15 | Br 81% | 2.98 | 0.89 | 1.40 | 1.76 |
| 8 | 1.27 | Br 95% | 0.11 | 1.92 | 1.72 | 1.25 |
| 9 | 1.33 | Br 98% | 2.01 | 2.39 | 1.57 | 1.99 |
| 10 | 1.43 | Br 91% | 1.52 | 1.83 | 2.46 | 1.94 |
| 11 | 1.62 | Br 95% | 2.21 | 0.85 | 1.54 | 1.53 |
| 12 | 1.75 | Br 87% | 1.00 | 0.12 | 1.79 | 0.97 |
| 13 | 1.81 | Br 85% | 1.17 | 1.58 | 2.83 | 1.86 |
| 14 | 1.87 | Br 91% | 2.35 | 1.26 | 1.82 | 1.81 |
| 15 | 1.91 | Br 82% | 1.15 | 1.23 | 3.49 | 1.96 |
| 16 | 1.93 | Br 96% | 2.80 | 1.44 | 1.42 | 1.89 |
| 17 | 2.11 | Br 94% | 2.01 | 1.14 | 1.91 | 1.68 |
| 18 | 2.11 | Br 97% | 2.01 | 1.14 | 1.91 | 1.68 |
| 19 | 2.19 | Br 94% | 1.04 | 0.63 | 1.73 | 1.14 |
| 20 | 2.30 | Br 95% | 2.44 | 0.59 | 1.48 | 1.50 |
| 21 | 2.38 | Br 92% | 1.17 | 1.33 | 0.99 | 1.16 |
| 22 | 2.40 | Br 88% | 1.52 | 0.28 | 0.44 | 0.75 |
| 23 | 2.49 | Br 80% | 0.92 | 0.35 | 0.42 | 0.56 |
| 24 | 2.50 | Br 91% | 0.71 | 0.19 | 0.14 | 0.35 |
| 25 | 2.61 | Br 97% | 1.54 | 0.09 | 0.21 | 0.61 |
| 26 | 2.83 | Br 85% | 0.95 | 0.54 | 0.97 | 0.82 |
| 27 | 2.88 | Br 86% | 0.50 | 0.50 | 0.27 | 0.42 |
| 28 | 3.05 | Br 82% | 0.69 | 0.49 | 0.41 | 0.53 |
| 29 | 3.06 | Br 93% | 1.79 | 1.22 | 0.71 | 1.24 |
| 30 | 3.08 | Br 86% | 0.76 | 0.17 | 0.88 | 0.60 |
| 31 | 3.18 | Br 87% | 1.72 | 0.32 | 0.65 | 0.90 |
| 32 | 3.22 | Br 94% | 0.79 | 0.23 | 0.54 | 0.52 |
| 33 | 3.28 | Br 96% | 1.23 | 0.53 | 0.55 | 0.77 |
| 34 | 3.38 | Br 65% | 0.52 | 0.10 | 0.40 | 0.34 |
| 35 | 3.44 | Br 98% | 0.64 | 0.49 | 0.74 | 0.62 |
| 36 | 3.56 | Br 77% | 0.67 | 0.70 | 0.75 | 0.70 |
| 37 | 3.56 | Br 98% | 0.67 | 0.70 | 0.75 | 0.70 |
| 38 | 4.31 | Br 90% | 1.59 | 0.16 | 0.77 | 0.84 |
| 39 | 4.33 | Li 67% | 6.38 | −1.30 | 0.77 | 1.95 |
| 40 | 4.40 | Br 70% | 2.96 | 0.08 | 0.88 | 1.31 |
| 41 | 4.42 | Li 85% | 7.91 | −1.92 | 0.43 | 2.14 |
| 42 | 5.29 | Br 44% | 2.51 | 0.33 | 1.25 | 1.36 |
| 43 | 5.44 | Li 80% | 1.64 | 1.31 | 2.74 | 1.90 |
| 44 | 5.62 | Li 74% | −0.16 | 2.38 | 2.76 | 1.66 |
| 45 | 5.72 | Br 100% | 0.27 | 0.32 | 0.52 | 0.37 |
| 46 | 5.83 | Li 41% | 2.06 | 0.45 | 0.74 | 1.09 |
| 47 | 5.89 | Li 86% | 0.60 | 2.30 | 2.80 | 1.90 |
| 48 | 6.04 | Br 94% | 0.20 | 0.18 | 0.55 | 0.31 |
| 49 | 6.11 | Br 94% | 0.09 | 0.28 | 0.75 | 0.37 |
| 50 | 6.42 | Li 74% | 1.12 | 1.34 | 2.75 | 1.74 |
| 51 | 6.73 | Li 85% | 3.28 | 0.17 | 0.55 | 1.33 |
| 52 | 6.89 | Li 44% | 0.87 | 0.57 | 1.23 | 0.89 |
| 53 | 7.12 | Li 37% | 0.92 | 0.37 | 0.97 | 0.75 |
| 54 | 7.58 | Li 74% | 1.01 | 1.05 | 1.45 | 1.17 |
| 55 | 7.60 | Li 45% | 0.66 | 0.77 | 0.61 | 0.68 |
| 56 | 8.29 | Li 45% | 0.78 | 0.31 | 0.57 | 0.56 |
| 57 | 8.41 | Li 62% | 0.52 | 0.86 | 1.02 | 0.80 |
| 58 | 8.56 | Fe 45% | 0.22 | −0.06 | 0.68 | 0.28 |
| 59 | 8.71 | Fe 44% | 0.41 | 0.15 | 0.68 | 0.42 |
| 60 | 9.37 | Fe 57% | 0.23 | 0.33 | 0.31 | 0.29 |
| 61 | 9.38 | Li 41% | 0.43 | 0.44 | 0.57 | 0.48 |
| 62 | 9.50 | Fe 47% | 0.34 | 0.27 | 0.68 | 0.43 |
| 63 | 9.69 | Fe 65% | 0.19 | 0.08 | 0.33 | 0.20 |

Over the whole mesh, with the branches numbered by frequency at each wave vector:

| Branch | Range (THz) | Mean γ | Its standard deviation | Heat capacity at 300 K (k) | Mostly |
| --- | --- | --- | --- | --- | --- |
| 1 | 0.24i to 0.93 | 2.05 | 0.78 | 0.971 | Br 83% |
| 2 | 0.14 to 1.03 | 2.08 | 0.36 | 0.999 | Br 83% |
| 3 | 0.19 to 1.15 | 2.20 | 0.49 | 0.998 | Br 84% |
| 4 | 0.70 to 1.20 | 2.01 | 0.40 | 0.998 | Br 85% |
| 5 | 0.89 to 1.26 | 2.14 | 0.41 | 0.997 | Br 86% |
| 6 | 1.02 to 1.37 | 1.88 | 0.37 | 0.997 | Br 86% |
| 7 | 1.14 to 1.42 | 1.75 | 0.42 | 0.996 | Br 85% |
| 8 | 1.25 to 1.49 | 1.87 | 0.38 | 0.996 | Br 88% |
| 9 | 1.29 to 1.54 | 1.74 | 0.28 | 0.996 | Br 89% |
| 10 | 1.41 to 1.60 | 1.86 | 0.30 | 0.995 | Br 89% |
| 11 | 1.51 to 1.67 | 1.69 | 0.27 | 0.995 | Br 90% |
| 12 | 1.59 to 1.74 | 1.69 | 0.26 | 0.994 | Br 89% |
| 13 | 1.64 to 1.85 | 1.70 | 0.29 | 0.994 | Br 88% |
| 14 | 1.71 to 1.88 | 1.64 | 0.21 | 0.993 | Br 87% |
| 15 | 1.76 to 1.93 | 1.66 | 0.19 | 0.993 | Br 88% |
| 16 | 1.82 to 1.95 | 1.69 | 0.19 | 0.992 | Br 90% |
| 17 | 1.89 to 2.09 | 1.64 | 0.17 | 0.992 | Br 92% |
| 18 | 1.96 to 2.15 | 1.56 | 0.18 | 0.991 | Br 94% |
| 19 | 2.10 to 2.25 | 1.14 | 0.17 | 0.990 | Br 94% |
| 20 | 2.19 to 2.31 | 1.11 | 0.14 | 0.989 | Br 94% |
| 21 | 2.26 to 2.42 | 0.97 | 0.14 | 0.988 | Br 93% |
| 22 | 2.33 to 2.47 | 0.78 | 0.17 | 0.988 | Br 93% |
| 23 | 2.41 to 2.52 | 0.51 | 0.16 | 0.987 | Br 90% |
| 24 | 2.48 to 2.57 | 0.69 | 0.13 | 0.986 | Br 92% |
| 25 | 2.54 to 2.72 | 0.59 | 0.11 | 0.986 | Br 92% |
| 26 | 2.64 to 2.83 | 0.74 | 0.07 | 0.984 | Br 92% |
| 27 | 2.87 to 3.04 | 0.69 | 0.16 | 0.982 | Br 89% |
| 28 | 2.94 to 3.07 | 0.62 | 0.18 | 0.981 | Br 89% |
| 29 | 3.03 to 3.14 | 0.62 | 0.13 | 0.980 | Br 88% |
| 30 | 3.07 to 3.21 | 0.70 | 0.13 | 0.979 | Br 88% |
| 31 | 3.12 to 3.25 | 0.74 | 0.12 | 0.979 | Br 87% |
| 32 | 3.16 to 3.30 | 0.73 | 0.12 | 0.978 | Br 91% |
| 33 | 3.24 to 3.35 | 0.76 | 0.11 | 0.977 | Br 89% |
| 34 | 3.33 to 3.40 | 0.60 | 0.16 | 0.976 | Br 85% |
| 35 | 3.36 to 3.47 | 0.65 | 0.08 | 0.975 | Br 88% |
| 36 | 3.39 to 3.55 | 0.66 | 0.13 | 0.975 | Br 88% |
| 37 | 3.52 to 3.63 | 0.60 | 0.09 | 0.973 | Br 85% |
| 38 | 4.12 to 4.33 | 1.20 | 0.19 | 0.963 | Br 79% |
| 39 | 4.32 to 4.64 | 1.95 | 0.29 | 0.959 | Li 72% |
| 40 | 4.39 to 4.69 | 1.20 | 0.27 | 0.957 | Br 71% |
| 41 | 4.42 to 4.77 | 1.83 | 0.20 | 0.956 | Li 75% |
| 42 | 5.29 to 5.39 | 1.64 | 0.24 | 0.941 | Li 62% |
| 43 | 5.43 to 5.67 | 1.70 | 0.17 | 0.937 | Li 67% |
| 44 | 5.61 to 5.72 | 1.48 | 0.29 | 0.934 | Li 65% |
| 45 | 5.69 to 5.77 | 0.62 | 0.32 | 0.933 | Br 83% |
| 46 | 5.71 to 5.92 | 1.24 | 0.23 | 0.931 | Li 53% |
| 47 | 5.86 to 6.03 | 0.82 | 0.44 | 0.927 | Br 64% |
| 48 | 5.93 to 6.08 | 0.53 | 0.26 | 0.926 | Br 82% |
| 49 | 6.04 to 6.25 | 0.77 | 0.39 | 0.924 | Br 64% |
| 50 | 6.22 to 6.61 | 1.23 | 0.23 | 0.917 | Li 58% |
| 51 | 6.46 to 6.86 | 1.26 | 0.26 | 0.911 | Li 61% |
| 52 | 6.64 to 7.09 | 1.21 | 0.35 | 0.906 | Li 58% |
| 53 | 7.02 to 7.62 | 0.97 | 0.13 | 0.895 | Li 64% |
| 54 | 7.43 to 7.95 | 0.86 | 0.20 | 0.883 | Li 57% |
| 55 | 7.59 to 8.11 | 0.75 | 0.15 | 0.879 | Li 51% |
| 56 | 8.03 to 8.30 | 0.58 | 0.10 | 0.869 | Li 44% |
| 57 | 8.19 to 8.65 | 0.47 | 0.16 | 0.863 | Li 39% |
| 58 | 8.42 to 8.87 | 0.57 | 0.14 | 0.855 | Li 41% |
| 59 | 8.66 to 9.14 | 0.55 | 0.12 | 0.846 | Li 48% |
| 60 | 9.17 to 9.50 | 0.31 | 0.03 | 0.833 | Fe 54% |
| 61 | 9.32 to 9.57 | 0.38 | 0.04 | 0.829 | Fe 47% |
| 62 | 9.49 to 9.78 | 0.33 | 0.05 | 0.824 | Fe 54% |
| 63 | 9.64 to 9.88 | 0.31 | 0.06 | 0.819 | Fe 56% |

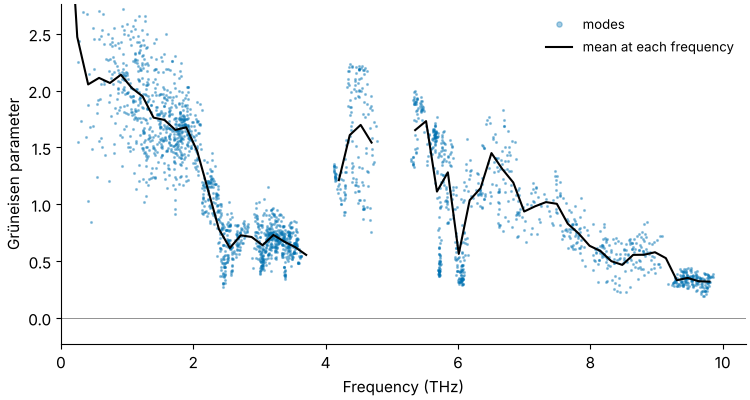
The volume Grüneisen parameters of 2,500 modes of S271 picked at random from the mesh, of which 10 lie outside the plot. A positive one softens as the crystal swells. Modes with a negative one hold 0.0% of the heat capacity at 300 K.

#### Expansion to first order

Warming at a fixed cell builds up a thermal pressure, positive in compression, whose slope with temperature is Σ c·γᵢ/V over the modes, where c is a mode's heat capacity. Letting the cell yield turns that into α = S·Σ c·γ/V. At 300 K, Cv = 2.8553 k per atom and V = 27.596 Å³ per atom, so Cv/V = 1.4285 MPa/K.

| Direction | γ, weighted by heat capacity | Thermal pressure's slope (MPa/K) | α (10⁻⁶/K) |
| --- | --- | --- | --- |
| xx | 1.403 | 2.005 | 50.41 |
| yy | 0.813 | 1.162 | 51.19 |
| zz | 1.242 | 1.774 | 25.86 |
| yz | 0.076 | 0.108 | −22.87 |
| xz | −0.065 | −0.093 | −9.29 |
| xy | 0.058 | 0.083 | 52.15 |

The first three add up to a volume coefficient of 127.5×10⁻⁶/K, and the shears are engineering strains. The tensor's principal values are 19.4, 28.7, 79.3×10⁻⁶/K. Zero-point motion alone swells the static cell by 0.96% in volume. The heat capacity at constant pressure adds T·V·α·C·α, which is 0.1254 k per atom at 300 K.

| T (K) | γ = αBV/Cv | α along a (10⁻⁶/K) | along b | along c | α volume | Volume over the static one (%) | Cp (J/(K mol of atoms)) |
| --- | --- | --- | --- | --- | --- | --- | --- |
| 30 | 1.531 | 12.40 | 32.36 | 14.39 | 53.55 | 1.032 | 6.466 |
| 40 | 1.375 | 18.28 | 36.69 | 18.86 | 67.10 | 1.093 | 9.031 |
| 50 | 1.283 | 23.42 | 39.06 | 22.43 | 77.36 | 1.165 | 11.179 |
| 75 | 1.160 | 32.76 | 42.32 | 28.72 | 95.17 | 1.383 | 15.263 |
| 100 | 1.098 | 38.34 | 44.40 | 32.43 | 106.21 | 1.636 | 18.073 |
| 125 | 1.061 | 41.74 | 45.84 | 34.67 | 113.23 | 1.911 | 20.016 |
| 150 | 1.037 | 43.90 | 46.85 | 36.07 | 117.82 | 2.200 | 21.380 |
| 200 | 1.011 | 46.32 | 48.06 | 37.63 | 123.12 | 2.804 | 23.097 |
| 250 | 0.998 | 47.56 | 48.71 | 38.42 | 125.87 | 3.427 | 24.109 |
| 300 | 0.990 | 48.27 | 49.09 | 38.86 | 127.45 | 4.060 | 24.782 |
| 350 | 0.985 | 48.71 | 49.34 | 39.14 | 128.44 | 4.700 | 25.277 |
| 400 | 0.982 | 49.00 | 49.50 | 39.32 | 129.10 | 5.344 | 25.670 |

Under 30 K the mesh is too coarse for the few modes that count. By 450 K the strain from warming has passed 1.7% in the mean or 3% in one direction, and a theory of first order gives no value.

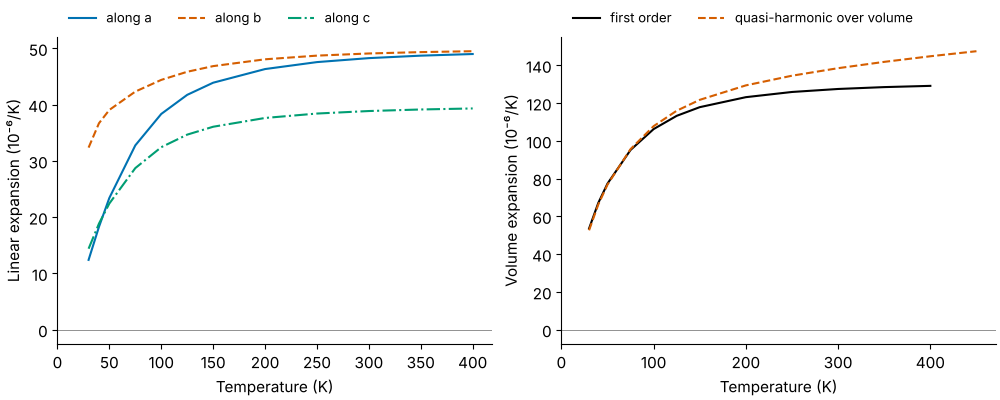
The coefficients of thermal expansion of S271, along the conventional cell's axes to first order (left) and of its volume (right). The first-order curves end before the strain from warming passes 1.7% in the mean or 3% in one direction. The quasi-harmonic curve ends where its least free energy leaves the volumes in the fit, or at 1,000 K.

#### The quasi-harmonic approximation over volume

At each of these volumes the cell's shape and the atoms were relaxed in the static potential, and the phonons were calculated again. Energies are in meV per atom, the static one being measured from the static minimum.

| Change (%) | Volume (Å³/atom) | Static energy | Static pressure (GPa) | Lowest mode (THz) | Mean (THz) | Phonons' free energy at 0 K | 300 K | 600 K | 900 K | In the fit |
| --- | --- | --- | --- | --- | --- | --- | --- | --- | --- | --- |
| −3.5 | 26.630 | 1.27 | 0.437 | 0.04i | 4.238 | 26.29 | −45.33 | −201.24 | −397.05 | yes |
| −2.0 | 27.044 | 0.40 | 0.239 | 0.17i | 4.190 | 25.99 | −46.46 | −203.42 | −400.29 | yes |
| −1.0 | 27.320 | 0.10 | 0.116 | 0.21i | 4.157 | 25.79 | −47.25 | −204.93 | −402.53 | yes |
| 0.0 | 27.596 | 0.00 | 0.000 | 0.24i | 4.124 | 25.58 | −48.06 | −206.53 | −404.91 | yes |
| 1.0 | 27.872 | 0.09 | −0.107 | 0.26i | 4.096 | 25.41 | −48.79 | −207.95 | −407.04 | yes |
| 2.0 | 28.147 | 0.36 | −0.205 | 0.27i | 4.067 | 25.23 | −49.54 | −209.41 | −409.21 | yes |
| 3.5 | 28.561 | 1.07 | −0.338 | 0.29i | 4.029 | 24.99 | −50.60 | −211.48 | −412.30 | yes |
| 5.0 | 28.975 | 2.10 | −0.454 | 0.30i | 3.992 | 24.76 | −51.63 | −213.48 | −415.28 | yes |
| 7.0 | 29.527 | 3.88 | −0.577 | 0.31i | 3.949 | 24.50 | −52.92 | −216.01 | −419.05 | yes |
| 9.5 | 30.217 | 6.59 | −0.674 | 0.34i | 3.910 | 24.26 | −54.28 | −218.67 | −423.00 | no |

Modes that are imaginary or under 0.1 THz are left out of the sums, and take their entropy with them. So the fit uses the longest run of volumes round the static one in which a real lowest mode keeps a third of its frequency, the share that is left out changes by under 0.05%, the cell relaxed, and the results lie on smooth curves.

The static energy is fitted by a third-order Birch–Murnaghan curve, which gives the calculated pressures within 0.01 GPa, and the phonons' free energy by a parabola, which misses it at 300 K by at most 0.038 meV per atom. Their sum F is least at the equilibrium volume. There B = V·∂²F/∂V², α = (∂s/∂V)/B with s the entropy, and Cp = Cv + T·V·B·α².

| T (K) | Volume (Å³/atom) | B (GPa) | α volume (10⁻⁶/K) | The same to first order | Cp (J/(K mol of atoms)) |
| --- | --- | --- | --- | --- | --- |
| 0 | 27.8612 | 10.8 | 0.0 | 0.0 | 0.000 |
| 50 | 27.9170 | 10.6 | 76.8 | 77.4 | 11.266 |
| 75 | 27.9778 | 10.5 | 95.6 | 95.2 | 15.346 |
| 100 | 28.0488 | 10.3 | 107.8 | 106.2 | 18.139 |
| 125 | 28.1278 | 10.2 | 115.9 | 113.2 | 20.060 |
| 150 | 28.2118 | 10.0 | 121.7 | 117.8 | 21.400 |
| 200 | 28.3900 | 9.7 | 129.4 | 123.1 | 23.073 |
| 250 | 28.5776 | 9.4 | 134.5 | 125.9 | 24.047 |
| 300 | 28.7739 | 9.0 | 138.5 | 127.5 | 24.687 |
| 350 | 28.9760 | 8.7 | 141.8 | 128.4 | 25.153 |
| 400 | 29.1846 | 8.5 | 144.8 | 129.1 | 25.520 |
| 450 | 29.3983 | 8.2 | 147.5 | none | 25.826 |

By 500 K the least free energy has left the volumes in the fit, and no value is given.

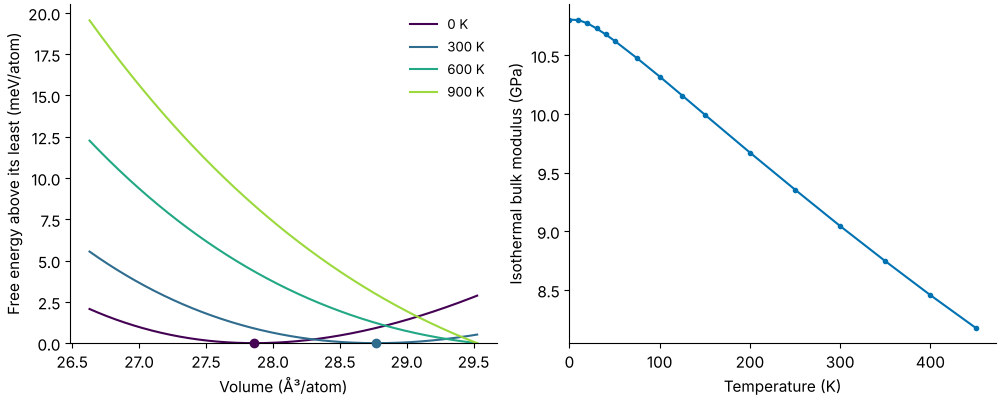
The fitted quasi-harmonic free energy of S271 against volume, each curve measured from its own lowest value, with a dot on each minimum that lies inside the range (left). The bulk modulus is the curvature at the minimum (right).

#### Error bars

The first-order calculation was repeated with a supercell of 84 atoms, a mesh of 8×8×4 and strains of ±1.0%. Its lowest mode is 0.29i THz. At 300 K the two runs give the following.

| Run | α along a (10⁻⁶/K) | along b | along c | α volume | γ = αBV/Cv | Static B (GPa) | Cp (J/(K mol of atoms)) | Entropy (J/(K mol of atoms)) |
| --- | --- | --- | --- | --- | --- | --- | --- | --- |
| Main | 48.27 | 49.09 | 38.86 | 127.45 | 0.99 | 11.09 | 24.78 | 41.64 |
| Repeated | 48.84 | 57.04 | 33.17 | 131.72 | 1.03 | 11.13 | 24.81 | 41.63 |

The fit over volume was repeated without an outer volume.

| Fit | B (GPa) | α volume (10⁻⁶/K) |
| --- | --- | --- |
| All volumes | 9.04 | 138.47 |
| Without the smallest | 9.25 | 134.51 |
| Without the largest | 9.10 | 139.80 |

The potential was tested against r²SCAN+rVV10 (with parallel spins, and no U) in a cell of 21 atoms of S271, at rest and with every atom moved at random by about 0.06 Å along each axis, one way and then the opposite way. The part of the forces that changes sign is harmonic, and the part that keeps its sign is anharmonic.

| Part | DFT's rms force (eV/Å) | The potential's over DFT's, by least squares | Rms miss |
| --- | --- | --- | --- |
| Harmonic | 0.5705 | 1.02 | 4% |
| Anharmonic | 0.1258 | 1.00 | 4% |

Scaling each set of constants to match DFT gives a further row. The expansion goes as the cubic constants over the square of the harmonic ones, γ as their plain ratio, B as the harmonic ones, and the entropy as −1.5R times their logarithm.

| Value | Source | Arithmetic | Change |
| --- | --- | --- | --- |
| Volume expansion, first order (10⁻⁶/K) | supercell, mesh and strain | 131.72 − 127.45 | 4.27 |
| Volume expansion, first order (10⁻⁶/K) | the two theories | 138.47 − 127.45 | 11.02 |
| Volume expansion, first order (10⁻⁶/K) | the potential against DFT | 127.45 × (1.02²/1.00 − 1) | 5.15 |
| Volume expansion, quasi-harmonic over volume (10⁻⁶/K) | the two theories | 127.45 − 138.47 | −11.02 |
| Volume expansion, quasi-harmonic over volume (10⁻⁶/K) | the fit's range | 134.51 − 138.47 | −3.96 |
| Volume expansion, quasi-harmonic over volume (10⁻⁶/K) | the potential against DFT | 138.47 × (1.02²/1.00 − 1) | 5.59 |
| Grüneisen parameter, αBV/Cv | supercell, mesh and strain | 1.03 − 0.99 | 0.04 |
| Grüneisen parameter, αBV/Cv | the two theories | 11.02 × 0.0078, which is BV/Cv in 10⁶ K | 0.09 |
| Grüneisen parameter, αBV/Cv | the potential against DFT | 0.99 × (1.02/1.00 − 1) | 0.02 |
| Cp (J/(K mol of atoms)) | supercell, mesh and strain | 24.81 − 24.78 | 0.03 |
| Cp (J/(K mol of atoms)) | the expansion's bar | 2 × 12.89/127.45 × 1.04, which is Cp − Cv | 0.21 |
| Vibrational entropy (J/(K mol of atoms)) | supercell, mesh and strain | 41.63 − 41.64 | −0.01 |
| Vibrational entropy (J/(K mol of atoms)) | the potential against DFT | 1.5R × ln 1.02 | 0.25 |
| Static bulk modulus (GPa) | supercell, mesh and strain | 11.13 − 11.09 | 0.04 |
| Static bulk modulus (GPa) | the potential against DFT | 11.09 × (1/1.02 − 1) | −0.22 |
| Bulk modulus, quasi-harmonic over volume (GPa) | the fit's range | 9.25 − 9.04 | 0.21 |
| Bulk modulus, quasi-harmonic over volume (GPa) | the potential against DFT | 9.04 × (1/1.02 − 1) | −0.18 |

A value's bar is the root of the sum of the squares of its changes, and at least one in the last place that is printed.

### The polymorph's values

| At 300 K | Value | Error bar | The bar covers |
| --- | --- | --- | --- |
| Volume expansion, first order (10⁻⁶/K) | 127.5 | ±12.9 | supercell, mesh and strain; the two theories; the potential against DFT |
| Volume expansion, quasi-harmonic over volume (10⁻⁶/K) | 138.5 | ±13.0 | the two theories; the fit's range; the potential against DFT |
| Grüneisen parameter, αBV/Cv | 0.99 | ±0.10 | supercell, mesh and strain; the two theories; the potential against DFT |
| Cp (J/(K mol of atoms)) | 24.78 | ±0.21 | supercell, mesh and strain; the expansion's bar |
| Vibrational entropy (J/(K mol of atoms)) | 41.64 | ±0.25 | supercell, mesh and strain; the potential against DFT |
| Static bulk modulus (GPa) | 11.1 | ±0.2 | supercell, mesh and strain; the potential against DFT |
| Bulk modulus, quasi-harmonic over volume (GPa) | 9.0 | ±0.3 | the fit's range; the potential against DFT |
| Cp (J/(g K)) | 0.378 | ±0.003 | supercell, mesh and strain; the expansion's bar |
| Debye temperature of the hot limit, from the mean square frequency (K) | 303 | not calculated | nothing |

The linear expansion of S271 at 300 K, to first order and in 10⁻⁶/K, is:

| Run | Along a | Along b | Along c | Least principal value | Middle | Greatest |
| --- | --- | --- | --- | --- | --- | --- |
| Main | 48.3 | 49.1 | 38.9 | 19.4 | 28.7 | 79.3 |
| Repeated with other settings | 48.8 | 57.0 | 33.2 | 18.7 | 24.2 | 88.8 |

As a test, six supercells were drawn from the harmonic phonons' own distribution of displacements, with zero-point motion. This is the rms force that the harmonic constants miss in them, as a share of the whole, at the first of 100, 300 and 600 K where it passes 40%. A large share need not shift an element's mean frequency much.

| T (K) | All atoms of S271 | Li | Fe | Br | Sn |
| --- | --- | --- | --- | --- | --- |
| 300 | 37% | 63% | 25% | 37% | 23% |
| 600 | 51% | 74% | 37% | 51% | 27% |

No bar covers anharmonicity beyond the quasi-harmonic level or the functional's error. The test against DFT enters only as overall ratios of the forces in a fixed cell, and strains nothing, so the potential's error can be far over these bars, most of all in the bulk modulus. For these phonons DFT's structure of S271 was relaxed afresh in the learned potential, which changed it by −2.1% in volume and up to 0.41 Å in an atom's place. The phonons are those of the result, which can differ from the search's structure too. With the force constants interpolated between the supercell's own wave vectors, S271 has imaginary modes down to 0.28i THz, which are left out of any sum that meets them. At q = (0, 1/2, 1/2) in the conventional cell's reciprocal axes, interpolation gives 0.27i THz, and a supercell that holds that wave vector gives 0.18 THz. So that mode is an artefact of the interpolation. The potential has no spins, so magnetic order, its heat capacity and its coupling to the lattice are left out. In S271 51% of the rms force at 600 K isn't harmonic, so its values at that temperature and above are rough. For Li in S271 63% of the rms force isn't harmonic at 300 K, so that element's motion is rough from there. No separate long-range electric term is added to the phonons, so the splitting of longitudinal from transverse optical modes is missing at Γ and rough near it. Values above room temperature assume that the phase survives.

## Thermal conductivity of the lattice of polymorph S271

The phonons here are calculated in the learned interatomic potential that was used for the structure search.

Phonons carry heat in two ways. Each mode travels as a particle until it is scattered, which gives κ = Σ c·v·v·τ/V from its heat capacity c, group velocity v and lifetime τ. Where branches lie closer together than their widths, heat also passes between them like a wave. That second part, the coherence, comes from the terms of the Green–Kubo formula that join two different branches at one wave vector, each weighted by a Lorentzian of their difference in frequency with the sum of their widths. It is negligible in simple crystals, but its share grows with temperature, and it can dominate in large or soft cells. Both need the modes' widths, and so the cubic part of the energy.

### Polymorph S271

The structure (21 atoms in the primitive cell) is at rest in the potential, and its harmonic constants come from a supercell of 189 atoms.

#### How anharmonic it is

Six supercells were drawn at each temperature from the harmonic phonons' own distribution of displacements, with zero-point motion and without modes under 0.3 THz. The measure is the rms of the force that the harmonic constants miss, over the rms of the whole force. Perturbation theory is taken here to be rough where that passes 0.4.

| T (K) | All atoms | Li | Fe | Br | Sn |
| --- | --- | --- | --- | --- | --- |
| 100 | 0.214 | 0.351 | 0.186 | 0.220 | 0.139 |
| 300 | 0.371 | 0.631 | 0.248 | 0.369 | 0.232 |
| 600 | 0.509 | 0.741 | 0.368 | 0.506 | 0.275 |

#### Third-order force constants

Each atom of the primitive cell was moved by ±0.03 Å along each axis, together with each atom within 6.83 Å of it, in a supercell of 105 atoms. That took 39,852 supercells. From the force F on a third atom, Φ = −[F(+,+) − F(+,−) − F(−,+) + F(−,−)]/(4h²), where h is the step. The constants were kept for the 33,321 ordered sets of three atoms, the first in the primitive cell, that all lie within that range of one another. They should not depend on the order of the three, and averaging over the orders changed them by 0.81%. They should also sum to zero over any one atom, since moving the whole crystal costs nothing. The cut-off breaks that rule slightly, and restoring it changed them by 0.46%.

#### Widths

A mode decays into two others, or merges with one, at a rate given by the golden rule, and its width is that rate over 2π. The sum runs over a mesh of 324 wave vectors, of which 163 are distinct, with tetrahedra for the conservation of energy. Natural isotopes add a width that doesn't depend on temperature. Widths here are full widths in THz, and a lifetime is τ = 1/(2π × width). These are the optical modes at Γ. The rule fails for a mode that is wider than its frequency, and overstates the isotopes' width in a flat branch. No separate long-range electric term is added to the phonons, so the splitting of longitudinal from transverse optical modes is missing at Γ and rough near it.

| Mode | THz | Width at 100 K | 300 K | 600 K | From isotopes | Lifetime at 300 K (ps) |
| --- | --- | --- | --- | --- | --- | --- |
| 4 | 0.91 | 0.0184 | 0.0608 | 0.1229 | 0.0001 | 2.62 |
| 5 | 0.97 | 0.0151 | 0.0596 | 0.1232 | 0.0000 | 2.67 |
| 6 | 1.04 | 0.0173 | 0.0646 | 0.1326 | 0.0001 | 2.46 |
| 7 | 1.15 | 0.0161 | 0.0627 | 0.1293 | 0.0001 | 2.53 |
| 8 | 1.27 | 0.0262 | 0.1001 | 0.2057 | 0.0002 | 1.59 |
| 9 | 1.33 | 0.0465 | 0.1742 | 0.3568 | 0.0003 | 0.912 |
| 10 | 1.43 | 0.0305 | 0.1161 | 0.2391 | 0.0002 | 1.37 |
| 11 | 1.62 | 0.0297 | 0.1172 | 0.2425 | 0.0005 | 1.35 |
| 12 | 1.75 | 0.0206 | 0.0748 | 0.1533 | 0.0002 | 2.12 |
| 13 | 1.81 | 0.0202 | 0.0735 | 0.1506 | 0.0003 | 2.16 |
| 14 | 1.87 | 0.0301 | 0.1098 | 0.2248 | 0.0005 | 1.44 |
| 15 | 1.91 | 0.0269 | 0.1031 | 0.2125 | 0.0005 | 1.54 |
| 16 | 1.93 | 0.0789 | 0.3268 | 0.6771 | 0.0006 | 0.486 |
| 17 | 2.11 | 0.0376 | 0.1533 | 0.3183 | 0.0004 | 1.04 |
| 18 | 2.11 | 0.0319 | 0.1129 | 0.2307 | 0.0004 | 1.41 |
| 19 | 2.19 | 0.0392 | 0.1400 | 0.2860 | 0.0004 | 1.13 |
| 20 | 2.30 | 0.0407 | 0.1494 | 0.3065 | 0.0005 | 1.06 |
| 21 | 2.38 | 0.0256 | 0.0969 | 0.1994 | 0.0014 | 1.62 |
| 22 | 2.40 | 0.0246 | 0.0899 | 0.1842 | 0.0006 | 1.76 |
| 23 | 2.49 | 0.0243 | 0.0826 | 0.1678 | 0.0008 | 1.91 |
| 24 | 2.50 | 0.0305 | 0.1023 | 0.2075 | 0.0010 | 1.54 |
| 25 | 2.61 | 0.0389 | 0.1351 | 0.2751 | 0.0008 | 1.17 |
| 26 | 2.83 | 0.0528 | 0.1706 | 0.3443 | 0.0000 | 0.933 |
| 27 | 2.88 | 0.0632 | 0.2029 | 0.4089 | 0.0000 | 0.784 |
| 28 | 3.05 | 0.0540 | 0.1826 | 0.3705 | 0.0022 | 0.861 |
| 29 | 3.06 | 0.1032 | 0.3335 | 0.6723 | 0.0020 | 0.474 |
| 30 | 3.08 | 0.0628 | 0.2165 | 0.4405 | 0.0015 | 0.730 |
| 31 | 3.18 | 0.1529 | 0.4921 | 0.9916 | 0.0023 | 0.322 |
| 32 | 3.22 | 0.0356 | 0.1137 | 0.2294 | 0.0008 | 1.39 |
| 33 | 3.28 | 0.0428 | 0.1372 | 0.2770 | 0.0016 | 1.15 |
| 34 | 3.38 | 0.0736 | 0.2581 | 0.5247 | 0.0116 | 0.590 |
| 35 | 3.44 | 0.0598 | 0.1898 | 0.3826 | 0.0061 | 0.813 |
| 36 | 3.56 | 0.0632 | 0.2146 | 0.4360 | 0.0023 | 0.734 |
| 37 | 3.56 | 0.0494 | 0.1586 | 0.3200 | 0.0050 | 0.973 |
| 38 | 4.31 | 0.1080 | 0.3523 | 0.7114 | 0.0082 | 0.441 |
| 39 | 4.33 | 0.4219 | 1.2880 | 2.5834 | 0.0255 | 0.121 |
| 40 | 4.40 | 0.1978 | 0.6356 | 1.2818 | 0.0115 | 0.246 |
| 41 | 4.42 | 0.4994 | 1.4735 | 2.9451 | 0.0706 | 0.103 |
| 42 | 5.29 | 0.4439 | 1.4039 | 2.8275 | 0.0513 | 0.109 |
| 43 | 5.44 | 0.5733 | 1.8783 | 3.7966 | 0.1026 | 0.0803 |
| 44 | 5.62 | 0.4565 | 1.4547 | 2.9311 | 0.0329 | 0.107 |
| 45 | 5.72 | 0.0210 | 0.0593 | 0.1179 | 0.0464 | 1.51 |
| 46 | 5.83 | 0.2681 | 0.8625 | 1.7401 | 0.0159 | 0.181 |
| 47 | 5.89 | 0.6539 | 1.9917 | 3.9950 | 0.0391 | 0.0784 |
| 48 | 6.04 | 0.0641 | 0.2047 | 0.4133 | 0.0083 | 0.747 |
| 49 | 6.11 | 0.1019 | 0.3149 | 0.6332 | 0.0065 | 0.495 |
| 50 | 6.42 | 0.7791 | 2.3524 | 4.7154 | 0.0396 | 0.0665 |
| 51 | 6.73 | 1.2726 | 3.5963 | overdamped | 0.0458 | 0.0437 |
| 52 | 6.89 | 0.5634 | 1.6258 | 3.2426 | 0.0131 | 0.0971 |
| 53 | 7.12 | 0.4448 | 1.2524 | 2.4901 | 0.0126 | 0.126 |
| 54 | 7.58 | 0.8942 | 2.5939 | 5.1781 | 0.0253 | 0.0608 |
| 55 | 7.60 | 0.5612 | 1.5958 | 3.1779 | 0.0083 | 0.0992 |
| 56 | 8.29 | 0.4790 | 1.3452 | 2.6740 | 0.0155 | 0.117 |
| 57 | 8.41 | 0.7386 | 1.9675 | 3.8846 | 0.0252 | 0.0799 |
| 58 | 8.56 | 0.2899 | 0.7381 | 1.4491 | 0.0073 | 0.214 |
| 59 | 8.71 | 0.5038 | 1.2348 | 2.4133 | 0.0112 | 0.128 |
| 60 | 9.37 | 0.2064 | 0.5248 | 1.0294 | 0.0197 | 0.292 |
| 61 | 9.38 | 0.5832 | 1.4884 | 2.9203 | 0.0797 | 0.101 |
| 62 | 9.50 | 0.3987 | 1.0051 | 1.9692 | 0.0426 | 0.152 |
| 63 | 9.69 | 0.0541 | 0.1340 | 0.2620 | 0.0109 | 1.10 |

Over the whole mesh at 300 K, with the branches numbered by frequency and the means weighted by heat capacity:

| Branch | Mean THz | Heat capacity (kJ/(m³ K)) | Mean speed (km/s) | Mean width (THz) | Particle conductivity (mW/(m K)) |
| --- | --- | --- | --- | --- | --- |
| 1 | 0.62 | 23.1 | 1.176 | 0.0304 | 110.7 |
| 2 | 0.76 | 23.7 | 0.996 | 0.0344 | 81.6 |
| 3 | 0.92 | 23.7 | 0.866 | 0.0508 | 63.2 |
| 4 | 1.03 | 23.8 | 0.719 | 0.0571 | 22.2 |
| 5 | 1.13 | 23.8 | 0.592 | 0.0704 | 9.8 |
| 6 | 1.21 | 23.7 | 0.492 | 0.0801 | 5.2 |
| 7 | 1.28 | 23.7 | 0.449 | 0.0869 | 4.1 |
| 8 | 1.35 | 23.7 | 0.429 | 0.1009 | 3.5 |
| 9 | 1.43 | 23.7 | 0.458 | 0.0970 | 3.6 |
| 10 | 1.51 | 23.7 | 0.413 | 0.1059 | 2.6 |
| 11 | 1.59 | 23.7 | 0.378 | 0.0924 | 2.6 |
| 12 | 1.65 | 23.7 | 0.312 | 0.0975 | 1.7 |
| 13 | 1.71 | 23.7 | 0.375 | 0.1025 | 2.2 |
| 14 | 1.78 | 23.7 | 0.333 | 0.1005 | 1.7 |
| 15 | 1.83 | 23.7 | 0.316 | 0.1096 | 1.4 |
| 16 | 1.89 | 23.6 | 0.284 | 0.1363 | 1.1 |
| 17 | 1.95 | 23.6 | 0.272 | 0.1261 | 0.9 |
| 18 | 2.07 | 23.6 | 0.302 | 0.1236 | 1.2 |
| 19 | 2.17 | 23.6 | 0.298 | 0.1141 | 1.2 |
| 20 | 2.26 | 23.6 | 0.208 | 0.1189 | 0.6 |
| 21 | 2.35 | 23.5 | 0.253 | 0.1186 | 0.8 |
| 22 | 2.41 | 23.5 | 0.239 | 0.1149 | 0.8 |
| 23 | 2.47 | 23.5 | 0.191 | 0.1007 | 0.6 |
| 24 | 2.53 | 23.5 | 0.204 | 0.1206 | 0.6 |
| 25 | 2.60 | 23.5 | 0.234 | 0.1211 | 0.8 |
| 26 | 2.71 | 23.5 | 0.322 | 0.1419 | 1.0 |
| 27 | 2.95 | 23.4 | 0.268 | 0.1849 | 0.6 |
| 28 | 3.02 | 23.4 | 0.251 | 0.1705 | 0.7 |
| 29 | 3.07 | 23.4 | 0.235 | 0.1798 | 0.6 |
| 30 | 3.13 | 23.3 | 0.323 | 0.1674 | 1.2 |
| 31 | 3.18 | 23.3 | 0.309 | 0.2765 | 0.8 |
| 32 | 3.24 | 23.3 | 0.252 | 0.1969 | 0.5 |
| 33 | 3.31 | 23.3 | 0.185 | 0.2692 | 0.2 |
| 34 | 3.36 | 23.3 | 0.121 | 0.2419 | 0.1 |
| 35 | 3.43 | 23.2 | 0.153 | 0.2332 | 0.2 |
| 36 | 3.48 | 23.2 | 0.193 | 0.2133 | 0.2 |
| 37 | 3.57 | 23.2 | 0.153 | 0.2007 | 0.2 |
| 38 | 4.22 | 22.9 | 0.277 | 0.6820 | 0.2 |
| 39 | 4.47 | 22.8 | 0.404 | 1.4609 | 0.2 |
| 40 | 4.53 | 22.8 | 0.376 | 0.7233 | 0.3 |
| 41 | 4.61 | 22.8 | 0.466 | 1.3293 | 0.3 |
| 42 | 5.34 | 22.4 | 0.190 | 1.9765 | 0.0 |
| 43 | 5.52 | 22.3 | 0.310 | 1.6271 | 0.1 |
| 44 | 5.67 | 22.3 | 0.224 | 1.5586 | 0.1 |
| 45 | 5.72 | 22.2 | 0.113 | 0.3875 | 0.1 |
| 46 | 5.80 | 22.2 | 0.410 | 1.2774 | 0.2 |
| 47 | 5.96 | 22.1 | 0.313 | 0.7801 | 0.2 |
| 48 | 6.04 | 22.1 | 0.235 | 0.5568 | 0.1 |
| 49 | 6.12 | 22.0 | 0.439 | 1.0101 | 0.3 |
| 50 | 6.38 | 21.9 | 0.549 | 1.7783 | 0.3 |
| 51 | 6.66 | 21.7 | 0.705 | 2.1081 | 0.3 |
| 52 | 6.83 | 21.6 | 0.640 | 1.7790 | 0.3 |
| 53 | 7.27 | 21.3 | 0.831 | 3.1136 | 0.3 |
| 54 | 7.67 | 21.0 | 0.750 | 2.1764 | 0.3 |
| 55 | 7.84 | 20.9 | 0.700 | 1.8211 | 0.3 |
| 56 | 8.16 | 20.7 | 0.556 | 1.4970 | 0.3 |
| 57 | 8.38 | 20.6 | 0.702 | 1.1996 | 0.6 |
| 58 | 8.63 | 20.4 | 0.731 | 1.1761 | 0.6 |
| 59 | 8.92 | 20.2 | 0.743 | 1.2344 | 0.6 |
| 60 | 9.35 | 19.8 | 0.381 | 0.6601 | 0.3 |
| 61 | 9.45 | 19.8 | 0.341 | 1.0621 | 0.2 |
| 62 | 9.61 | 19.6 | 0.422 | 0.6288 | 0.4 |
| 63 | 9.76 | 19.5 | 0.294 | 0.5782 | 0.2 |

The heat capacity comes to 1.43 MJ/(m³ K), and the last column to 0.338 W/(m K). The mean mode moves at 0.40 km/s and has a width of 0.60 THz, against a mean spacing between branches of 9.88/63 = 0.16 THz. Weighted by the particle conductivity, the median speed is 1.46 km/s, the median lifetime 7.1 ps and the median mean free path 13 nm.

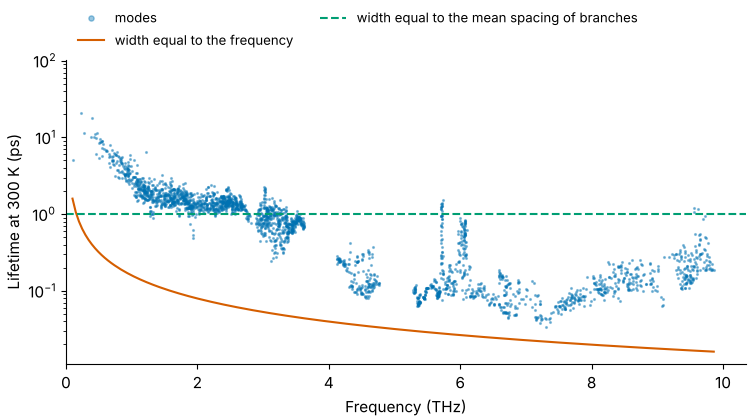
The lifetimes at 300 K of 2,500 modes of S271, picked at random from the mesh's distinct wave vectors. Modes below the dashed line overlap their neighbours, as do some above it where branches crowd. Below the solid line a mode would hardly oscillate, and none of those drawn lies there.

#### The conductivity

Conductivities are in W/(m K). x, y and z are the Cartesian axes in which the conventional cell's unit vectors are a = (0.999, −0.038, 0.020), b = (−0.053, 0.998, −0.031), c = (−0.196, −0.268, 0.943).

| T (K) | xx | yy | zz | yz | xz | xy | Mean as particles | Mean between branches | Mean in total | Width ÷ frequency, capped at 100%, mean by heat capacity |
| --- | --- | --- | --- | --- | --- | --- | --- | --- | --- | --- |
| 50 | 3.734 | 1.489 | 3.468 | 0.669 | 0.127 | −0.160 | 2.856 | 0.041 | 2.897 | 0.9% |
| 100 | 1.604 | 0.662 | 1.498 | 0.280 | 0.050 | −0.069 | 1.150 | 0.104 | 1.255 | 3.0% |
| 150 | 1.089 | 0.457 | 1.019 | 0.192 | 0.030 | −0.046 | 0.713 | 0.142 | 0.855 | 5.2% |
| 200 | 0.866 | 0.371 | 0.814 | 0.156 | 0.020 | −0.036 | 0.519 | 0.165 | 0.684 | 7.3% |
| 300 | 0.660 | 0.296 | 0.628 | 0.122 | 0.011 | −0.025 | 0.338 | 0.190 | 0.528 | 11.4% |
| 400 | 0.562 | 0.266 | 0.540 | 0.105 | 0.007 | −0.020 | 0.251 | 0.204 | 0.456 | 15.3% |
| 500 | 0.505 | 0.251 | 0.488 | 0.094 | 0.005 | −0.016 | 0.200 | 0.214 | 0.415 | 19.3% |
| 600 | 0.468 | 0.244 | 0.455 | 0.087 | 0.004 | −0.013 | 0.167 | 0.222 | 0.389 | 23.1% |
| 750 | 0.432 | 0.240 | 0.422 | 0.078 | 0.003 | −0.010 | 0.133 | 0.231 | 0.365 | 28.7% |
| 900 | 0.408 | 0.240 | 0.400 | 0.072 | 0.003 | −0.008 | 0.111 | 0.239 | 0.349 | 33.9% |

At 300 K the principal values are 0.254, 0.660 and 0.669, and the terms between branches give 36% of the mean. From 300 to 600 K the mean goes as T to the power −0.44, where particles with a classical heat capacity would give −1. The value at 50 K hangs on few modes, and is the least sure.

With the heat capacity C, the mean conductivity gives the diffusivity κ/C, which sets how fast a change of temperature spreads, and the effusivity √(κC), which sets how much heat a surface takes up.

| T (K) | κ (W/(m K)) | C (MJ/(m³ K)) | Diffusivity (mm²/s) | Effusivity (W √s/(m² K)) |
| --- | --- | --- | --- | --- |
| 100 | 1.25 | 1.07 | 1.17 | 1160 |
| 300 | 0.528 | 1.43 | 0.370 | 870 |
| 600 | 0.389 | 1.48 | 0.263 | 760 |

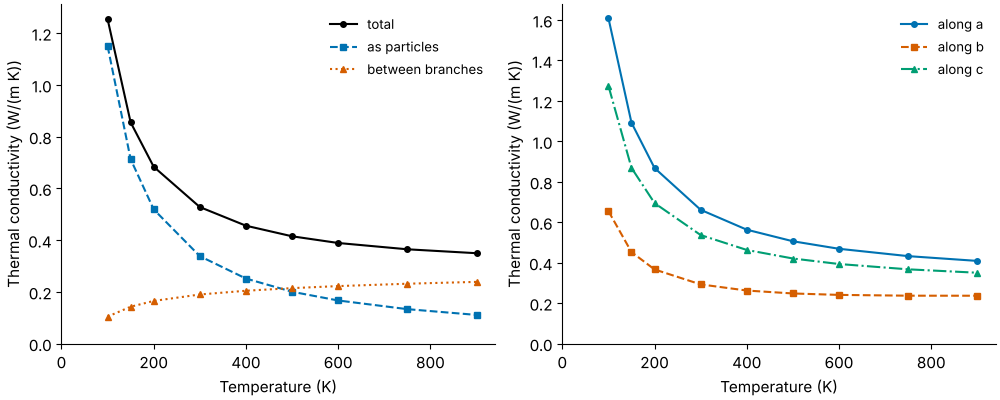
The lattice's thermal conductivity of S271, from the first run (on a mesh, with Lorentzian lines), as the mean over directions with its two parts (left), and in total along the conventional cell's axes (right).

#### Which phonons carry it

| Frequency (THz) | Particle conductivity at 300 K (mW/(m K)) |
| --- | --- |
| 0.00 to 0.49 | 120.9 |
| 0.49 to 0.99 | 149.8 |
| 0.99 to 1.48 | 33.3 |
| 1.48 to 1.98 | 13.8 |
| 1.98 to 2.47 | 5.3 |
| 2.47 to 2.96 | 3.1 |
| 2.96 to 3.46 | 4.6 |
| 3.46 to 3.95 | 0.4 |
| 3.95 to 4.45 | 0.3 |
| 4.45 to 4.94 | 0.6 |
| 4.94 to 5.43 | 0.0 |
| 5.43 to 5.93 | 0.5 |
| 5.93 to 6.42 | 0.7 |
| 6.42 to 6.92 | 0.7 |
| 6.92 to 7.41 | 0.3 |
| 7.41 to 7.91 | 0.6 |
| 7.91 to 8.40 | 0.7 |
| 8.40 to 8.89 | 1.1 |
| 8.89 to 9.39 | 0.6 |
| 9.39 to 9.88 | 0.8 |

| Mean free path up to (nm) | Share of the particle conductivity |
| --- | --- |
| 0.060 | 0.4% |
| 0.12 | 1.5% |
| 0.24 | 2.7% |
| 0.48 | 5.0% |
| 0.96 | 10.3% |
| 1.9 | 16.4% |
| 3.9 | 23.7% |
| 7.7 | 38.0% |
| 15 | 55.6% |
| 31 | 81.9% |

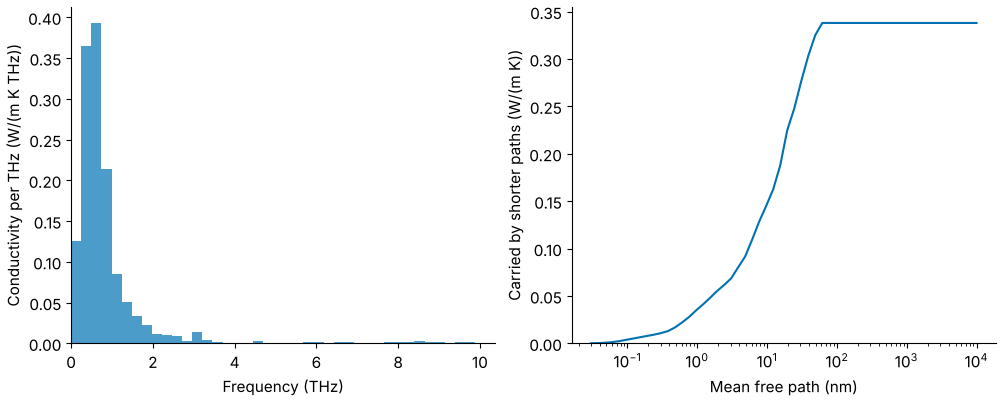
Which phonons of S271 carry the particle part of the conductivity at 300 K, by frequency (left) and accumulated over mean free path (right). Half of it comes from under 0.6 THz, and half from paths shorter than 13 nm.

Walls a distance L apart add a rate of about v/L to each mode. This is the mean conductivity with them, taking the terms between branches as unchanged, beside that of an isotopically pure crystal.

| T (K) | Large crystal | L = 10 nm | L = 30 nm | L = 100 nm | L = 1,000 nm | No isotopes |
| --- | --- | --- | --- | --- | --- | --- |
| 100 | 1.25 | 0.431 | 0.644 | 0.903 | 1.19 | 1.26 |
| 300 | 0.528 | 0.360 | 0.428 | 0.484 | 0.522 | 0.528 |
| 600 | 0.389 | 0.328 | 0.358 | 0.377 | 0.388 | 0.389 |

#### Convergence

At 300 K, as means over directions in W/(m K):

| Run | Wave vectors | Range of the constants (Å) | As particles | Between branches | Total |
| --- | --- | --- | --- | --- | --- |
| Main | 324 | 6.83 | 0.338 | 0.190 | 0.528 |
| Coarser mesh | 108 | 6.83 | 0.301 | 0.188 | 0.489 |
| Coarser mesh and shorter range | 108 | 5.60 | 0.286 | 0.189 | 0.475 |

The bar below also uses the test against r²SCAN+rVV10 that was made for the thermal expansion, in which the potential's harmonic forces were 1.02 times DFT's, and its anharmonic ones 1.00 times.

The runs' differences give an error bar on the mean at 300 K. Where the finer mesh gives more, what a mesh misses is taken to go as its spacing. The particle part goes as the harmonic constants to the power 3.5, over the square of the cubic ones, and the coherence roughly as the root of the harmonic ones. Scaling each set to match DFT's forces gives the last two rows.

| Source | Arithmetic | Change (W/(m K)) |
| --- | --- | --- |
| Mesh, carried on to an endless one | (0.528 − 0.489)/(∛(324/108) − 1) | 0.088 |
| Range of the constants | 0.475 − 0.489 | −0.014 |
| The potential against DFT, in the particle part | 0.338 × (1.00²/1.02^3.5 − 1) | −0.023 |
| The potential against DFT, in the coherence | 0.190 × (1/√1.02 − 1) | −0.002 |

The root of the sum of their squares is 0.092 W/(m K).

A finite mesh misses the longest sound waves, and relaxation times treat collisions that keep the crystal momentum as if they resisted the flow. Both tend to make the value too low, and leaving out four-phonon scattering and defects makes it too high.

### The polymorph's values

At 300 K the mean is 0.53 ± 0.09 W/(m K). That bar is the mean's alone, and covers the mesh and the range of the third-order constants, and the potential's difference from DFT. It doesn't cover the harmonic supercell's size, four-phonon scattering, the shift of frequencies with temperature or defects, which may matter more.

At 300 K S271 conducts 0.661, 0.293 and 0.537 W/(m K) along its conventional axes a, b and c. Half of its particle part comes from mean free paths under 13 nm, and grains of 30 nm would bring the mean down to 0.428 W/(m K).

The formula for the coherence counts beating within one layer, chain or molecular unit as flow, even where no force joins that unit to the next. So it can overstate the conductivity across weak bonds, and with it the mean, which the bar doesn't cover. In S271 the modes' widths at 300 K average 11% of their frequencies, counting none as over 100%, and modes wider than their frequency hold 0.0% of the heat capacity. The theory takes the widths to be small, so the value is far rougher than its bar. For these phonons DFT's structure of S271 was relaxed afresh in the learned potential, which changed it by −2.1% in volume and up to 0.41 Å in an atom's place. The phonons are those of the result, which can differ from the search's structure too. With the force constants interpolated between the supercell's own wave vectors, S271 has imaginary modes down to 0.28i THz, which are left out of any sum that meets them. At q = (0, 1/2, 1/2) in the conventional cell's reciprocal axes, interpolation gives 0.27i THz, and a supercell that holds that wave vector gives 0.18 THz. So that mode is an artefact of the interpolation. The potential has no spins, so magnetic order, its heat capacity and its coupling to the lattice are left out. In S271 51% of the rms force at 600 K isn't harmonic, so its values at that temperature and above are rough. For Li in S271 63% of the rms force isn't harmonic at 300 K, so that element's motion is rough from there. No separate long-range electric term is added to the phonons, so the splitting of longitudinal from transverse optical modes is missing at Γ and rough near it. The values are for a perfect crystal, and assume that the phase survives at each temperature.

The terms between branches here have Lorentzian lines, which overstate the pairs of modes that lie far apart in frequency. A rough test took the modes as damped oscillators instead, with 16 wave vectors, a small supercell and the widths found before. At 300 K it lowers the mean conductivity of S271 by 6%, or 10% in the worst direction. So the values with Lorentzians are probably too high by about that much, which their bars don't cover.

Further known sources of error: the Lorentzian lines, which overstate the terms between branches.

## Inelastic neutron scattering of polymorph S271

The phonons here are calculated in the learned interatomic potential that was used for the structure search.

A neutron that creates a phonon loses that phonon's energy, so the scattering at each momentum transfer Q maps the spectrum. For one mode of angular frequency ω and eigenvector e, the strength is |Σ b·exp(−Q·U·Q/2)·(Q·e)/√m|²·(n + 1)·ħ/(2ω). Σ runs over the primitive cell's N atoms, b is the natural element's coherent scattering length in pymatgen's table, U the atom's mean square displacement, m its mass and n the mode's occupation. The dynamical matrix is taken at Q with the atoms' positions in its phases, so e already holds the phase factor through which the atoms interfere. S(Q, E) is the sum of the strengths in an energy bin, averaged over the directions of Q, and divided by N and by the bin's width. Modes under 0.1 THz are left out.

### Polymorph S271

The phonons are the learned potential's, from a supercell of 189 atoms. In each of 40 shells of Q, 0.25 1/Å thick, 100 vectors were drawn at random. The table gives S(Q, E) in thousandths of fm² per meV and atom, averaged over ranges of Q in 1/Å. Empty rows are skipped. Below the optical modes the scattering comes from few of the vectors, and is the least sure. Warming fills the low modes, but its thermal factor also weakens every one-phonon line, so the warm spectrum can lie under the cold one at high energies.

| Energy (meV) | 20 K, Q 0 to 2 | 20 K, Q 2 to 4 | 20 K, Q 4 to 6 | 20 K, Q 6 to 8 | 20 K, Q 8 to 10 | 300 K, Q 2 to 10 |
| --- | --- | --- | --- | --- | --- | --- |
| 0.0 to 1.1 | 2.6 | 111.7 | 129.8 | 169.7 | 493.6 | 872.5 |
| 1.1 to 2.1 | 7.3 | 83.8 | 169.3 | 260.5 | 458.0 | 734.5 |
| 2.1 to 3.2 | 9.5 | 86.7 | 172.7 | 355.1 | 549.0 | 644.0 |
| 3.2 to 4.3 | 14.2 | 100.6 | 235.6 | 467.2 | 661.6 | 675.7 |
| 4.3 to 5.3 | 17.8 | 145.6 | 321.3 | 591.2 | 918.1 | 738.3 |
| 5.3 to 6.4 | 13.4 | 105.3 | 248.2 | 476.6 | 687.0 | 502.7 |
| 6.4 to 7.4 | 13.0 | 107.8 | 268.0 | 476.6 | 699.8 | 469.8 |
| 7.4 to 8.5 | 11.6 | 91.7 | 196.0 | 358.8 | 537.6 | 325.9 |
| 8.5 to 9.6 | 7.1 | 53.7 | 139.1 | 241.3 | 350.0 | 179.1 |
| 9.6 to 10.6 | 8.3 | 70.1 | 179.8 | 310.5 | 462.0 | 220.2 |
| 10.6 to 11.7 | 3.9 | 31.4 | 73.7 | 136.4 | 187.2 | 91.0 |
| 11.7 to 12.8 | 4.5 | 45.2 | 102.4 | 177.9 | 277.8 | 116.8 |
| 12.8 to 13.8 | 6.7 | 52.9 | 144.3 | 248.6 | 378.3 | 150.7 |
| 13.8 to 14.9 | 5.4 | 40.6 | 106.7 | 184.0 | 276.7 | 112.3 |
| 14.9 to 15.9 | 0.3 | 2.4 | 7.7 | 13.2 | 21.7 | 8.2 |
| 17.0 to 18.1 | 1.4 | 10.6 | 26.8 | 44.4 | 60.2 | 24.4 |
| 18.1 to 19.1 | 2.0 | 15.8 | 37.5 | 59.3 | 76.2 | 27.7 |
| 19.1 to 20.2 | 0.8 | 5.4 | 13.6 | 23.1 | 32.7 | 10.0 |
| 21.3 to 22.3 | 0.9 | 6.1 | 15.3 | 24.8 | 32.8 | 10.2 |
| 22.3 to 23.4 | 1.4 | 7.7 | 21.2 | 30.6 | 39.0 | 12.3 |
| 23.4 to 24.4 | 3.0 | 16.8 | 42.9 | 75.8 | 106.0 | 32.4 |
| 24.4 to 25.5 | 2.7 | 15.3 | 42.5 | 73.8 | 107.4 | 28.0 |
| 25.5 to 26.6 | 1.0 | 5.4 | 13.2 | 19.9 | 28.0 | 8.4 |
| 26.6 to 27.6 | 0.9 | 5.2 | 12.4 | 20.5 | 26.8 | 8.1 |
| 27.6 to 28.7 | 1.1 | 5.6 | 13.8 | 22.0 | 28.9 | 8.3 |
| 28.7 to 29.8 | 0.5 | 2.8 | 7.2 | 10.0 | 15.8 | 4.2 |
| 29.8 to 30.8 | 0.5 | 2.5 | 6.4 | 11.0 | 11.5 | 3.6 |
| 30.8 to 31.9 | 0.9 | 5.0 | 11.6 | 18.9 | 22.3 | 6.8 |
| 31.9 to 32.9 | 0.9 | 4.1 | 11.6 | 19.2 | 26.9 | 6.7 |
| 32.9 to 34.0 | 1.5 | 6.8 | 17.0 | 29.4 | 41.7 | 9.8 |
| 34.0 to 35.1 | 1.3 | 6.7 | 20.4 | 32.0 | 44.4 | 10.3 |
| 35.1 to 36.1 | 1.5 | 7.2 | 16.9 | 30.4 | 44.3 | 10.0 |
| 36.1 to 37.2 | 1.0 | 5.3 | 14.1 | 21.4 | 31.4 | 7.4 |
| 37.2 to 38.3 | 0.5 | 2.3 | 5.5 | 10.8 | 12.4 | 3.2 |
| 38.3 to 39.3 | 2.5 | 12.2 | 36.1 | 64.5 | 85.7 | 20.9 |
| 39.3 to 40.4 | 2.6 | 11.6 | 35.3 | 61.0 | 81.1 | 19.9 |
| 40.4 to 41.4 | 0.7 | 3.6 | 10.3 | 19.6 | 22.5 | 6.0 |

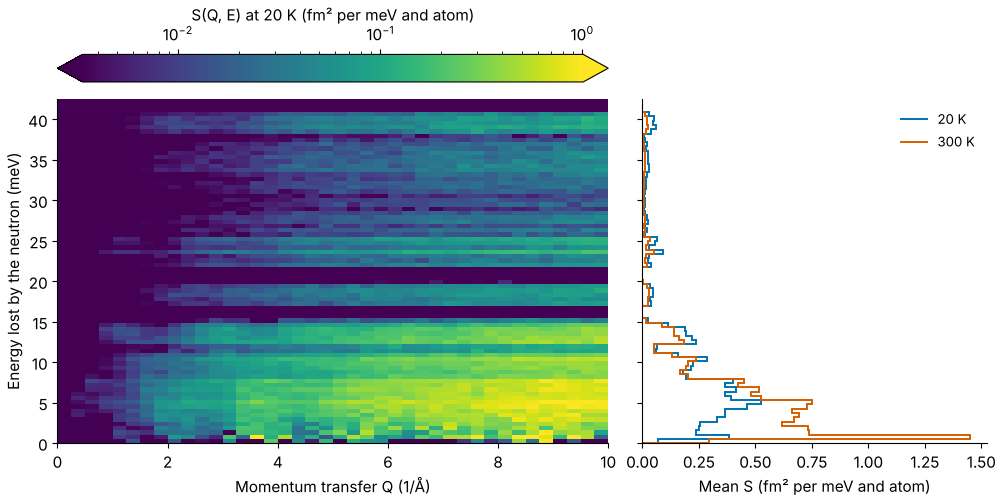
The coherent one-phonon scattering by a powder of S271 at 20 K (left, on a logarithmic scale), and its mean over Q from 2 to 10 1/Å at two temperatures (right). The speckle comes from sampling 100 vectors in each shell of Q.

These are the peaks of the mean spectrum at 20 K. A peak is a bin, 0.53 meV wide, that stands over three combined standard errors above the dip between it and any higher one. The search starts after the first bin that lies wholly above 0.1 THz, and at most the ten highest are listed.

| Energy (meV) | THz | S (fm² per meV and atom) | Standard error of S over ten batches of directions |
| --- | --- | --- | --- |
| 5.0 | 1.22 | 0.5232 | ±0.0136 |
| 6.6 | 1.61 | 0.4120 | ±0.0093 |
| 7.7 | 1.86 | 0.3991 | ±0.0050 |
| 10.4 | 2.51 | 0.2856 | ±0.0056 |
| 12.5 | 3.02 | 0.2365 | ±0.0040 |
| 18.9 | 4.56 | 0.0479 | ±0.0020 |
| 23.6 | 5.72 | 0.0909 | ±0.0014 |
| 25.2 | 6.10 | 0.0658 | ±0.0011 |
| 39.1 | 9.44 | 0.0609 | ±0.0018 |
| 40.1 | 9.70 | 0.0500 | ±0.0016 |

### Limits

As a test, six supercells were drawn from the harmonic phonons' own distribution of displacements, with zero-point motion. This is the rms force that the harmonic constants miss in them, as a share of the whole, at the first of 100, 300 and 600 K where it passes 40%. A large share need not shift an element's mean frequency much.

| T (K) | All atoms of S271 | Li | Fe | Br | Sn |
| --- | --- | --- | --- | --- | --- |
| 300 | 37% | 63% | 25% | 37% | 23% |
| 600 | 51% | 74% | 37% | 51% | 27% |

The bars cover the sampling alone. Incoherent scattering, absorption, scattering by several phonons and the modes' widths are left out, as is which Q and E an instrument can reach. For these phonons DFT's structure of S271 was relaxed afresh in the learned potential, which changed it by −2.1% in volume and up to 0.41 Å in an atom's place. The phonons are those of the result, which can differ from the search's structure too. With the force constants interpolated between the supercell's own wave vectors, S271 has imaginary modes down to 0.28i THz, which are left out of any sum that meets them. At q = (0, 1/2, 1/2) in the conventional cell's reciprocal axes, interpolation gives 0.27i THz, and a supercell that holds that wave vector gives 0.18 THz. So that mode is an artefact of the interpolation. In S271 51% of the rms force at 600 K isn't harmonic, so its values at that temperature and above are rough. For Li in S271 63% of the rms force isn't harmonic at 300 K, so that element's motion is rough from there. No separate long-range electric term is added to the phonons, so the splitting of longitudinal from transverse optical modes is missing at Γ and rough near it. The potential has no spins, and magnetic scattering is left out.

## Local structure and the atoms' vibrations of polymorph S271

The phonons here are calculated in the learned interatomic potential that was used for the structure search.

Total scattering and X-ray absorption fine structure see distances between atoms, blurred by vibration. Neighbours tend to move together, so the blur is less than their separate motions would give. For two atoms joined by the unit vector d, the mean square relative displacement is σ² = d·U₁·d + d·U₂·d − 2⟨(d·u₁)(d·u₂)⟩, where U is an atom's own mean square displacement and the last term is summed over all the phonons with their phases.

### Polymorph S271

The phonons are the learned potential's, from a supercell of 189 atoms and a mesh of 12×12×6 wave vectors. Distances are those of its static structure, with no thermal expansion.

#### Near contacts

Each row is a set of contacts that symmetry makes equal, in the first shell of its two elements. Two elements are listed if their shortest distance is within 1.25 times the larger of their nearest-neighbour distances. A shell ends at the widest gap in their distances that begins within 1.35 times the shortest. σ² is in Å². The last column is the share of the two atoms' separate motion at 300 K that their moving together removes.

| Pair | Length (Å) | In the primitive cell | σ² at 20 K | σ² at 100 K | σ² at 200 K | σ² at 300 K | σ² at 450 K | σ² at 600 K | Correlation |
| --- | --- | --- | --- | --- | --- | --- | --- | --- | --- |
| Li–Br | 2.617 | 2 | 0.0106 | 0.0124 | 0.0176 | 0.0239 | 0.0342 | 0.0448 | 66% |
| Li–Br | 2.679 | 2 | 0.0110 | 0.0138 | 0.0202 | 0.0279 | 0.0402 | 0.0528 | 56% |
| Li–Br | 2.694 | 2 | 0.0126 | 0.0150 | 0.0222 | 0.0308 | 0.0445 | 0.0586 | 55% |
| Li–Br | 2.713 | 2 | 0.0142 | 0.0181 | 0.0282 | 0.0397 | 0.0579 | 0.0763 | 60% |
| Li–Br | 2.719 | 2 | 0.0134 | 0.0165 | 0.0250 | 0.0351 | 0.0509 | 0.0670 | 53% |
| Li–Br | 2.732 | 2 | 0.0136 | 0.0169 | 0.0259 | 0.0363 | 0.0528 | 0.0695 | 51% |
| Li–Br | 2.751 | 2 | 0.0137 | 0.0181 | 0.0283 | 0.0400 | 0.0583 | 0.0769 | 47% |
| Li–Br | 2.752 | 2 | 0.0138 | 0.0178 | 0.0277 | 0.0391 | 0.0569 | 0.0750 | 45% |
| Li–Br | 2.753 | 2 | 0.0141 | 0.0187 | 0.0293 | 0.0415 | 0.0605 | 0.0799 | 45% |
| Li–Br | 2.761 | 2 | 0.0147 | 0.0197 | 0.0312 | 0.0443 | 0.0647 | 0.0855 | 47% |
| Li–Br | 2.790 | 2 | 0.0178 | 0.0244 | 0.0404 | 0.0580 | 0.0853 | 0.1129 | 35% |
| Li–Br | 2.828 | 2 | 0.0188 | 0.0275 | 0.0464 | 0.0671 | 0.0989 | 0.1311 | 32% |
| Fe–Br | 2.327 | 2 | 0.0018 | 0.0019 | 0.0024 | 0.0032 | 0.0044 | 0.0058 | 93% |
| Fe–Br | 2.327 | 2 | 0.0018 | 0.0019 | 0.0024 | 0.0031 | 0.0044 | 0.0057 | 94% |
| Fe–Br | 2.368 | 2 | 0.0020 | 0.0021 | 0.0028 | 0.0037 | 0.0052 | 0.0068 | 93% |
| Fe–Br | 2.374 | 2 | 0.0020 | 0.0022 | 0.0029 | 0.0039 | 0.0055 | 0.0072 | 93% |
| Sn–Br | 2.582 | 2 | 0.0018 | 0.0021 | 0.0031 | 0.0043 | 0.0062 | 0.0081 | 89% |
| Sn–Br | 2.594 | 2 | 0.0018 | 0.0021 | 0.0032 | 0.0044 | 0.0064 | 0.0084 | 88% |
| Sn–Br | 2.615 | 2 | 0.0019 | 0.0023 | 0.0035 | 0.0049 | 0.0072 | 0.0095 | 87% |

Where a shell is narrow, a measurement sees its thermal σ² and the static variance of its lengths added together. By kind, and split at any gap of over 0.2 Å, these are:

| Pair | Contacts in the primitive cell | Mean length (Å) | Static variance (Å²) | Thermal σ² at 20 K (Å²) | At 300 K | Range of lengths (Å) | Range of σ² at 300 K |
| --- | --- | --- | --- | --- | --- | --- | --- |
| Li–Br | 24 | 2.732 | 0.0027 | 0.0140 | 0.0403 | 2.617 to 2.828 | 0.0239 to 0.0671 |
| Fe–Br | 8 | 2.349 | 0.0005 | 0.0019 | 0.0035 | 2.327 to 2.374 | 0.0031 to 0.0039 |
| Sn–Br | 6 | 2.597 | 0.0002 | 0.0018 | 0.0045 | 2.582 to 2.615 | 0.0043 to 0.0049 |

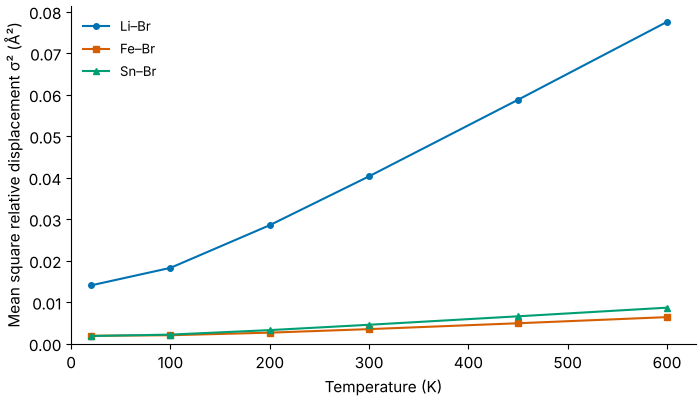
The mean σ² of each kind of near contact in S271. A stiff bond has a small value that rises slowly.

#### Pair distribution

Every pair within 13.5 Å adds a Gaussian of variance σ² at its distance. With ρᵢⱼ(r) the pairs of two elements per Å and per atom, each counted from both of its atoms, ρ the atoms per Å³ and w an element's weight, G(r) = Σ wᵢ·wⱼ·ρᵢⱼ(r)/(⟨w⟩²·r) − 4πr·ρ. Here ρ = 1/27.596. For X-rays w is taken as the atomic number, and for neutrons it is the natural element's scattering length in pymatgen's table. That length is negative for Li, whose pairs with the other elements give negative peaks. At 300 K, in 1/Å²:

| r (Å) | X-rays | neutrons |
| --- | --- | --- |
| 1.20 | −0.55 | −0.55 |
| 1.30 | −0.59 | −0.59 |
| 1.40 | −0.64 | −0.64 |
| 1.50 | −0.68 | −0.68 |
| 1.60 | −0.73 | −0.73 |
| 1.70 | −0.77 | −0.77 |
| 1.80 | −0.82 | −0.82 |
| 1.90 | −0.87 | −0.87 |
| 2.00 | −0.91 | −0.91 |
| 2.10 | −0.95 | −0.96 |
| 2.20 | −0.86 | −0.76 |
| 2.30 | 0.74 | 2.44 |
| 2.40 | 0.56 | 1.85 |
| 2.50 | 0.16 | −0.58 |
| 2.60 | 1.70 | 0.04 |
| 2.70 | −0.18 | −1.40 |
| 2.80 | −1.05 | −1.91 |
| 2.90 | −1.19 | −1.79 |
| 3.00 | −1.29 | −1.64 |
| 3.10 | −1.36 | −1.56 |
| 3.20 | −1.39 | −1.53 |
| 3.30 | −1.30 | −1.44 |
| 3.40 | −0.89 | −1.00 |
| 3.50 | 0.29 | 0.32 |
| 3.60 | 2.23 | 2.47 |
| 3.70 | 3.51 | 3.86 |
| 3.80 | 3.26 | 3.56 |
| 3.90 | 2.40 | 2.63 |
| 4.00 | 1.53 | 1.75 |
| 4.10 | 0.69 | 0.91 |
| 4.20 | −0.03 | 0.14 |
| 4.30 | −0.54 | −0.43 |
| 4.40 | −0.80 | −0.76 |
| 4.50 | −0.86 | −0.89 |
| 4.60 | −0.75 | −0.86 |
| 4.70 | −0.56 | −0.73 |
| 4.80 | −0.44 | −0.63 |
| 4.90 | −0.55 | −0.70 |
| 5.00 | −0.84 | −0.89 |
| 5.10 | −0.97 | −0.92 |
| 5.20 | −0.98 | −0.85 |
| 5.30 | −1.12 | −0.93 |
| 5.40 | −1.09 | −0.80 |
| 5.50 | −0.87 | −0.44 |
| 5.60 | −0.62 | −0.12 |
| 5.70 | −0.39 | −0.01 |
| 5.80 | −0.20 | −0.14 |
| 5.90 | −0.02 | −0.35 |
| 6.00 | 0.14 | −0.46 |
| 6.10 | 0.26 | −0.43 |
| 6.20 | 0.33 | −0.28 |
| 6.30 | 0.49 | 0.06 |
| 6.40 | 0.89 | 0.69 |
| 6.50 | 1.47 | 1.50 |
| 6.60 | 1.99 | 2.20 |
| 6.70 | 2.10 | 2.43 |
| 6.80 | 1.66 | 2.04 |
| 6.90 | 0.84 | 1.21 |
| 7.00 | 0.01 | 0.36 |
| 7.10 | −0.51 | −0.20 |
| 7.20 | −0.67 | −0.38 |
| 7.30 | −0.61 | −0.30 |
| 7.40 | −0.51 | −0.16 |
| 7.50 | −0.48 | −0.12 |
| 7.60 | −0.50 | −0.20 |
| 7.70 | −0.49 | −0.28 |
| 7.80 | −0.40 | −0.31 |
| 7.90 | −0.23 | −0.30 |
| 8.00 | −0.05 | −0.29 |

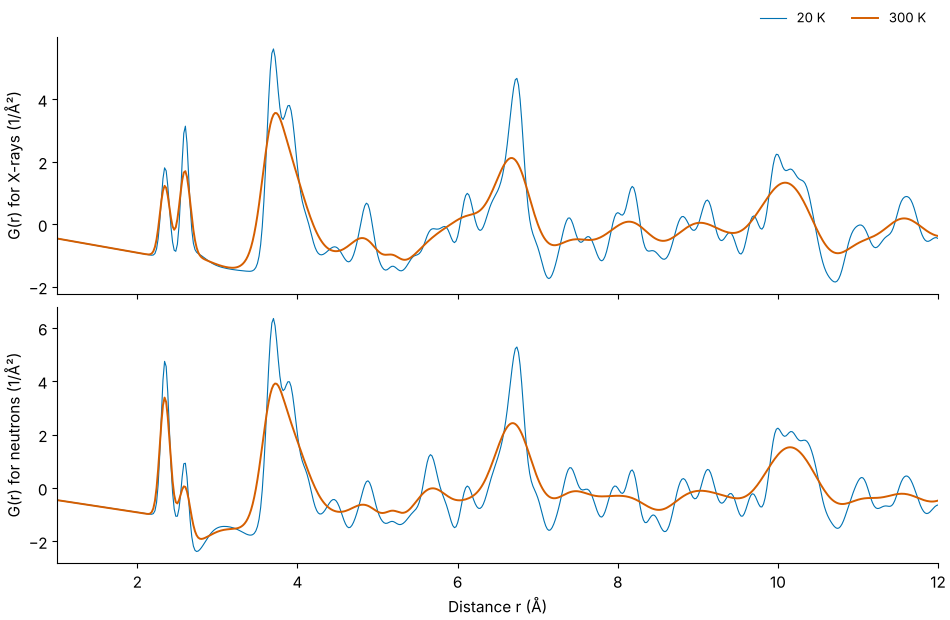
The reduced pair distribution function of S271 at 20 and 300 K, weighted for X-rays and for neutrons. The peaks' widths come from harmonic vibration alone, with no instrument's blur.

#### Kinetic energies and isotopes

An atom's kinetic energy K is half of its share of every mode's energy, and its mean force constant is its mass times its mean square angular frequency. K exceeds the classical 3kT/2 by an amount that, when hot, goes as the force constant over the mass, so among one element's sites the stiffest draws the heavy isotopes most. Modes too soft to count elsewhere are given their classical energy here. For a nominal isotope one unit heavier than the element's mean mass m, whether or not it has one, ln β = (K/kT − 3/2)/(m + 1), to first order in the mass. For the first site below at 300 K that is (42.389/25.852 − 1.5)/(6.94 + 1) = 17.59×10⁻³. Between two phases at equilibrium the difference of their 1000 ln β is the vibrational part of the fractionation, per thousand. In the heaviest elements the nucleus's size matters more.

| Element | Atoms | Nearest neighbour (Å) | K at 20 K (meV) | K at 300 K | K at 600 K | Force constant (N/m) | 1000 ln β at 300 K | At 600 K |
| --- | --- | --- | --- | --- | --- | --- | --- | --- |
| Li | 2 | 2.694 | 20.177 | 42.389 | 79.391 | 20 | 17.59 | 4.47 |
| Li | 2 | 2.617 | 19.752 | 42.373 | 79.387 | 20 | 17.51 | 4.46 |
| Fe | 2 | 2.327 | 20.159 | 43.056 | 79.748 | 196 | 2.91 | 0.75 |
| Br | 2 | 2.582 | 10.257 | 39.897 | 78.121 | 72 | 0.54 | 0.13 |
| Br | 2 | 2.327 | 9.446 | 39.972 | 78.163 | 77 | 0.57 | 0.15 |
| Br | 2 | 2.368 | 9.343 | 39.850 | 78.100 | 69 | 0.51 | 0.13 |
| Br | 2 | 2.594 | 10.280 | 39.892 | 78.118 | 71 | 0.53 | 0.13 |
| Br | 2 | 2.615 | 10.051 | 39.828 | 78.085 | 67 | 0.50 | 0.13 |
| Br | 2 | 2.374 | 9.566 | 39.875 | 78.112 | 71 | 0.52 | 0.13 |
| Br | 2 | 2.327 | 9.451 | 39.914 | 78.133 | 74 | 0.54 | 0.14 |
| Sn | 1 | 2.582 | 14.144 | 40.963 | 78.665 | 210 | 0.71 | 0.18 |

### Limits

As a test, six supercells were drawn from the harmonic phonons' own distribution of displacements, with zero-point motion. This is the rms force that the harmonic constants miss in them, as a share of the whole, at the first of 100, 300 and 600 K where it passes 40%. A large share need not shift an element's mean frequency much.

| T (K) | All atoms of S271 | Li | Fe | Br | Sn |
| --- | --- | --- | --- | --- | --- |
| 300 | 37% | 63% | 25% | 37% | 23% |
| 600 | 51% | 74% | 37% | 51% | 27% |

The motion is harmonic, so the peaks are symmetric. These values have no error bar of their own. For these phonons DFT's structure of S271 was relaxed afresh in the learned potential, which changed it by −2.1% in volume and up to 0.41 Å in an atom's place. The phonons are those of the result, which can differ from the search's structure too. With the force constants interpolated between the supercell's own wave vectors, S271 has imaginary modes down to 0.28i THz, which are left out of any sum that meets them. At q = (0, 1/2, 1/2) in the conventional cell's reciprocal axes, interpolation gives 0.27i THz, and a supercell that holds that wave vector gives 0.18 THz. So that mode is an artefact of the interpolation. The potential has no spins, so magnetic order, its heat capacity and its coupling to the lattice are left out. In S271 51% of the rms force at 600 K isn't harmonic, so its values at that temperature and above are rough. For Li in S271 63% of the rms force isn't harmonic at 300 K, so that element's motion is rough from there. No separate long-range electric term is added to the phonons, so the splitting of longitudinal from transverse optical modes is missing at Γ and rough near it.

## Optical properties of Li4Fe2SnBr14 in polymorph S271

It is one ordered structure, in space group P-1.

#### Set-up

The cell has 21 atoms, and these vectors in Å, which fix the axes x, y and z and all fractional coordinates: a₁ = (6.7262, 0.0087, -0.0086); a₂ = (-0.0756, 7.1552, 0.0102); a₃ = (-3.0612, -3.5991, 12.2977). The ground state is that of r²SCAN+rVV10 in VASP, at 600 eV on a 4×4×2 mesh, with 156 valence electrons. A Hubbard U − J of 2.2 eV on the d shell of Fe is added, as calculated in VASP for this composition, chosen within the range tried to match HSE06's moment, and the structure is kept as it was relaxed, without a U and with the relaxation's own spins. The spins are in the lowest collinear order that was found for a cell of 21 atoms, with opposed sublattices.

```
       N       E                     dE             d eps       ncg     rms          rms(c)
DAV:   1     0.144530989659E+04    0.14453E+04   -0.76992E+04 16230   0.403E+03
DAV:   2    -0.949127182559E+02   -0.15402E+04   -0.14615E+04 16050   0.107E+03
DAV:   3    -0.315974419190E+03   -0.22106E+03   -0.21847E+03 16800   0.233E+02
DAV:   4    -0.325126578049E+03   -0.91522E+01   -0.91009E+01 13275   0.401E+01
DAV:   5    -0.325742714795E+03   -0.61614E+00   -0.61378E+00 15660   0.179E+01
DAV:   6    -0.325761389220E+03   -0.18674E-01   -0.18615E-01 10845   0.201E+00    0.409E+01
DAV:   7    -0.274491412930E+03    0.51270E+02   -0.10000E+02 15600   0.190E+02    0.157E+01
DAV:   8    -0.275359098787E+03   -0.86769E+00   -0.82112E+00 15600   0.285E+01    0.154E+01
DAV:   9    -0.275198102705E+03    0.16100E+00   -0.53991E-01 16335   0.910E+00    0.135E+01
DAV:  10    -0.274836580496E+03    0.36152E+00   -0.33080E+00 14970   0.288E+01    0.362E+00
DAV:  11    -0.274915888944E+03   -0.79308E-01   -0.33443E-01 13995   0.688E+00    0.236E+00
DAV:  12    -0.274919199207E+03   -0.33103E-02   -0.29699E-02 16590   0.245E+00    0.159E+00
DAV:  13    -0.274921467840E+03   -0.22686E-02   -0.52328E-03 14430   0.124E+00    0.816E-01
DAV:  14    -0.274920755872E+03    0.71197E-03   -0.10595E-02 14775   0.175E+00    0.338E-01
DAV:  15    -0.274921388281E+03   -0.63241E-03   -0.21597E-03 14595   0.386E-01    0.104E-01
DAV:  16    -0.274921417573E+03   -0.29292E-04   -0.17134E-04 16140   0.234E-01    0.609E-02
DAV:  17    -0.274921448393E+03   -0.30819E-04   -0.18293E-04 13110   0.139E-01    0.238E-02
DAV:  18    -0.274921466330E+03   -0.17938E-04   -0.27316E-05 10665   0.647E-02    0.108E-02
DAV:  19    -0.274921469581E+03   -0.32506E-05   -0.59377E-06  6465   0.450E-02
   1 F= -.27492147E+03 E0= -.27492147E+03  d E =-.910718E-34  mag=     0.0000
```

Its density was then held while many empty bands were found on other meshes. ε₂ is the sum of the squared dipoles of all the vertical transitions at each energy, integrated by tetrahedra, and ε₁ follows from it by the Kramers–Kronig relation. This treats electrons and holes as independent, so it has no excitons, no local fields and no transitions that need a phonon. These are the optical run's main settings.

```
ENCUT = 600
NBANDS = 252
ISMEAR = -5
SIGMA = 0.03
ISPIN = 2
LDAU = True
LDAUL = -1 2 -1 -1
LDAUU = 0.0 2.2 0.0 0.0
METAGGA = R2SCAN
LUSE_VDW = True
BPARAM = 11.95
CPARAM = 0.0093
ICHARG = 11
LOPTICS = True
OMEGAMAX = 120
NEDOS = 12001
CSHIFT = 1e-06
```

#### Convergence

On the 4×3×2 mesh VASP's real part begins with the static tensor:

```
  frequency dependent      REAL DIELECTRIC FUNCTION (independent particle, no local field effects) density-density
     E(ev)        X           Y           Z          XY          YZ          ZX
    0.000000    4.109738    3.919128    4.120560    0.019849    0.125658   -0.089274
```

On the 4×4×3 mesh VASP's real part begins with the static tensor:

```
  frequency dependent      REAL DIELECTRIC FUNCTION (independent particle, no local field effects) density-density
     E(ev)        X           Y           Z          XY          YZ          ZX
    0.000000    4.103237    3.912977    4.113065    0.019057    0.125450   -0.089350
```

| Mesh | Distinct points | Bands | Complete to (eV) | Least direct gap (eV) | ε₁(0) along x | Along y | Along z | Mean |
| --- | --- | --- | --- | --- | --- | --- | --- | --- |
| 4×3×2 | 14 | 300 | 29.51 | 2.291 | 4.110 | 3.919 | 4.121 | 4.050 |
| 4×4×3 | 26 | 300 | 29.37 | 2.291 | 4.103 | 3.913 | 4.113 | 4.043 |

A run is complete up to its top band's lowest level, measured from the valence top. VASP rounds the number of bands up to suit its processors, so two meshes can have unlike numbers. The finer mesh is the one used from here on. As a check, the static limit was also summed directly from the dipoles at the mesh's points, as ε = 1 + (8π e²/V) Σ w r²/ΔE, where r² is the squared dipole as a mean over x, y and z, with e² = 14.400 eV Å, V = 591.91 Å³ and w each point's weight with its spins. That gives 4.042, against 4.043 from VASP. Up to 27 eV, where both runs are complete, this sum is 4.023 on the coarser mesh and 4.022 on the finer. The table shows how this sum and the oscillator strengths build up with the transitions' energy.

| Up to (eV) | ε₁(0) so far | Electrons' worth of strength |
| --- | --- | --- |
| 3 | 1.348 | 1.11 |
| 4 | 1.667 | 2.74 |
| 5 | 1.817 | 4.03 |
| 6 | 1.981 | 6.33 |
| 7 | 2.204 | 10.43 |
| 8 | 2.481 | 17.06 |
| 9 | 2.781 | 26.42 |
| 10 | 3.116 | 39.46 |
| 12 | 3.585 | 63.21 |
| 14 | 3.781 | 77.15 |
| 16 | 3.875 | 86.11 |
| 18 | 3.934 | 93.47 |
| 20 | 3.972 | 99.20 |
| 22 | 3.995 | 103.52 |
| 24 | 4.009 | 106.85 |
| 26 | 4.019 | 109.32 |
| 28 | 4.026 | 111.51 |
| 30 | 4.030 | 113.12 |
| all | 4.042 | 124.63 |

A complete set of bands would give about the cell's 156 electrons, so 31 are missing, all in transitions above 29.37 eV. One electron's strength at the energy ΔE adds (4π e² ħ²/mV)/ΔE² = 2.33 eV²/ΔE² to the static permittivity. So the permittivity here is too low, by at most 31 × 2.33/29.37² = 0.08, and by less as far as those transitions lie higher.

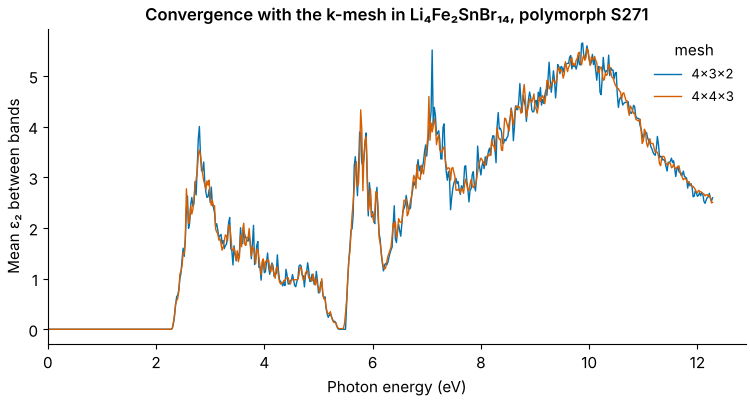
The mean ε₂ of transitions between bands on each k-mesh, as calculated, with no shift and no further smoothing.

#### The gap

The band edges were sought on the finer mesh and in a further run at the held density, at Γ and at the points where the band edges lay without a U. These are VASP's levels in eV round the gap, where the edges and the least direct gap lie. The two spins have the same levels, so either stands for both.

```
 spin component 1
 k-point    11 :       0.0000    0.0000    0.3333
  band No.  band energies     occupation
     77      -0.7299      1.00000
     78      -0.5623      1.00000
     79       1.7455      0.00000
     80       1.7767      0.00000
 spin component 1
 k-point     1 :       0.0000    0.0000    0.0000
  band No.  band energies     occupation
     77      -0.6594      1.00000
     78      -0.5707      1.00000
     79       1.7204      0.00000
     80       1.7752      0.00000
```

So r²SCAN+rVV10+U has the valence top at (0, 0, 0.333) and the conduction bottom at Γ, and its gap is 1.7204 − (-0.5623) = 2.283 eV. The least direct gap is 2.291 eV, at Γ.

A semilocal functional tends to make gaps too narrow, so the levels were calculated again in the hybrid HSE06, with no U. A gap needs fewer k-points than a spectrum does. It was run at 500 eV on a 2×2×1 mesh, with the points where the band edges lay without a U added at no weight where the mesh lacks them. r²SCAN+U was run first with the same settings and no rVV10, to give the starting orbitals and a gap to compare with.

```
 spin component 1
 k-point     1 :       0.0000    0.0000    0.0000
  band No.  band energies     occupation
     77      -0.6540      1.00000
     78      -0.5629      1.00000
     79       1.7347      0.00000
     80       1.7870      0.00000
```

Its gap is 1.7347 − (-0.5629) = 2.298 eV, and its least direct gap among these few points 2.298 eV. The hybrid then took these settings and cycles.

```
ENCUT = 500
NBANDS = 90
ISPIN = 2
GGA = PE
LHFCALC = True
HFSCREEN = 0.20787
PRECFOCK = Fast
```

```
       N       E                     dE             d eps       ncg     rms          rms(c)
DAV:   1    -0.985796304223E+02   -0.98580E+02   -0.25665E+00  2130   0.187E+01    0.148E+00
DAV:   2    -0.985993703399E+02   -0.19740E-01   -0.17912E-01  2820   0.508E+00    0.116E+00
DAV:   3    -0.985981971430E+02    0.11732E-02   -0.93178E-03  2520   0.158E+00    0.817E-01
DAV:   4    -0.985965319452E+02    0.16652E-02   -0.36587E-03  2070   0.742E-01    0.580E-01
DAV:   5    -0.985963071149E+02    0.22483E-03   -0.20011E-03  1500   0.507E-01    0.431E-01
DAV:   6    -0.985963731035E+02   -0.65989E-04   -0.53457E-04  1020   0.406E-01    0.325E-01
DAV:   7    -0.985965085668E+02   -0.13546E-03   -0.14635E-03  1320   0.397E-01
   1 F= -.98596509E+02 E0= -.98596509E+02  d E =-.930080E-76  mag=     0.0000
```

These are its levels at every point that was run, in spin 1.

```
 spin component 1
 k-point     1 :       0.0000    0.0000    0.0000
  band No.  band energies     occupation
     77      -1.1160      1.00000
     78      -1.0335      1.00000
     79       1.9921      0.00000
     80       2.0869      0.00000
 k-point     2 :       0.5000    0.0000    0.0000
  band No.  band energies     occupation
     77      -1.2070      1.00000
     78      -1.0358      1.00000
     79       2.0137      0.00000
     80       2.0913      0.00000
 k-point     3 :       0.0000    0.5000    0.0000
  band No.  band energies     occupation
     77      -1.2700      1.00000
     78      -1.0519      1.00000
     79       2.0526      0.00000
     80       2.0842      0.00000
 k-point     4 :       0.5000    0.5000    0.0000
  band No.  band energies     occupation
     77      -1.3170      1.00000
     78      -1.1587      1.00000
     79       2.0660      0.00000
     80       2.1024      0.00000
```

The valence top lies at Γ and the conduction bottom at Γ, so the gap is 1.9921 − (-1.0335) = 3.026 eV. Among these points the least direct gap is 3.026 eV, at Γ. At the same settings the hybrid thus changes the gap by +0.728 eV. Those settings, with no rVV10, a lower cutoff and fewer points, take the gap from r²SCAN+rVV10+U's 2.283 to 2.298 eV, which no error bar here covers. Against the gap of the spectrum's own bands, HSE06's lies 3.0256 − 2.2827 = 0.7429 eV higher. Moving all their empty levels up by that puts their least direct gap at 2.291 + 0.743 = 3.03 eV.

For an error bar both were run again on a 1×1×1 mesh. First r²SCAN+U, then HSE06:

```
 spin component 1
 k-point     1 :       0.0000    0.0000    0.0000
  band No.  band energies     occupation
     77      -0.6491      1.00000
     78      -0.5634      1.00000
     79       1.7728      0.00000
     80       1.8722      0.00000
```

```
 spin component 1
 k-point     1 :       0.0000    0.0000    0.0000
  band No.  band energies     occupation
     77      -1.1291      1.00000
     78      -1.0718      1.00000
     79       2.0616      0.00000
     80       2.2027      0.00000
```

Here the gaps are 1.7728 − (-0.5634) = 2.336 eV and 2.0616 − (-1.0718) = 3.133 eV, so the hybrid's change is +0.797 eV. HSE06's gaps on the two meshes differ by |3.0256 − 3.1334| = 0.1078 eV.

Heavy atoms' orbitals make up part of the band edges, so r²SCAN+U was also run with spinors and spin–orbit coupling, self-consistently on a 2×2×1 mesh with the points where the band edges lay without a U added, and with the spins along z. These are the edges without the coupling, and then with it, where each level holds one electron.

```
 spin component 1
 k-point     1 :       0.0000    0.0000    0.0000
  band No.  band energies     occupation
     77      -0.6540      1.00000
     78      -0.5630      1.00000
     79       1.7347      0.00000
     80       1.7866      0.00000
```

```
 k-point     1 :       0.0000    0.0000    0.0000
  band No.  band energies     occupation
    153      -0.5936      1.00000
    154      -0.5930      1.00000
    155      -0.4788      1.00000
    156      -0.4783      1.00000
    157       1.7374      0.00000
    158       1.7376      0.00000
    159       1.7934      0.00000
    160       1.7939      0.00000
```

The gap goes from 1.7347 − (-0.5630) = 2.298 eV to 1.7374 − (-0.4783) = 2.216 eV, a change of -0.082 eV. Added to HSE06's gap, that gives 2.94 eV. The spectrum below leaves the coupling out.

#### Which transitions are allowed

A transition's oscillator strength along an axis is f = ΔE |r|² / (ħ²/2m), with r the dipole between its two states, read from VASP's file WAVEDER. It is added up over degenerate levels, for one spin. ħ²/2m is 3.810 eV Å². Here and below, physical constants are CODATA's. V1 is the highest filled band and C1 the lowest empty one. Here a transition counts as allowed if f reaches 0.05 along some axis, as forbidden if it stays under 0.001, and as weak in between. These are the lowest at the points of the further run, among those from at most the 11 highest filled bands to at most the 7 lowest empty ones, with r²SCAN+rVV10+U's own energies.

At Γ:

| ΔE (eV) | From | To | r² along x, y, z (Å²) | f along x | f along y | f along z | Kind |
| --- | --- | --- | --- | --- | --- | --- | --- |
| 2.291 | V1 (Br p 89% and Fe d 10%) | C1 (Fe d 59%, Br p 26% and Sn s 11%) | 0.1177, 0.0232, 0.0031 | 0.0708 | 0.0140 | 0.0019 | allowed |
| 2.346 | V1 (Br p 89% and Fe d 10%) | C2 (Fe d 85% and Br p 13%) | 0.0344, 0.0083, 0.0005 | 0.0212 | 0.0051 | 0.0003 | weak |
| 2.380 | V2 (Br p 90%) | C1 (Fe d 59%, Br p 26% and Sn s 11%) | 0.0004, 0.0973, 0.1432 | 0.0002 | 0.0608 | 0.0894 | allowed |
| 2.428 | V1 (Br p 89% and Fe d 10%) | C3 (Fe d 65% and Br p 25%) | 0.0072, 0.0220, 0.0252 | 0.0046 | 0.0140 | 0.0161 | weak |
| 2.435 | V2 (Br p 90%) | C2 (Fe d 85% and Br p 13%) | 0.0057, 0.0180, 0.0260 | 0.0037 | 0.0115 | 0.0166 | weak |
| 2.453 | V3 (Br p 90%) | C1 (Fe d 59%, Br p 26% and Sn s 11%) | 0.0244, 0.0100, 0.0002 | 0.0157 | 0.0064 | 0.0001 | weak |
| 2.508 | V3 (Br p 90%) | C2 (Fe d 85% and Br p 13%) | 0.0023, 0.0414, 0.0016 | 0.0015 | 0.0272 | 0.0010 | weak |
| 2.511 | V1 (Br p 89% and Fe d 10%) | C4 (Fe d 77% and Br p 20%) | 0.0006, 0.0254, 0.0067 | 0.0004 | 0.0168 | 0.0044 | weak |
| 2.516 | V2 (Br p 90%) | C3 (Fe d 65% and Br p 25%) | 0.0011, 0.0009, 0.1579 | 0.0007 | 0.0006 | 0.1043 | allowed |
| 2.533 | V1 (Br p 89% and Fe d 10%) | C5 (Fe d 66% and Br p 26%) | 0.0187, 0.0041, 0.0417 | 0.0124 | 0.0027 | 0.0278 | weak |

At (0, 0.5, 0):

| ΔE (eV) | From | To | r² along x, y, z (Å²) | f along x | f along y | f along z | Kind |
| --- | --- | --- | --- | --- | --- | --- | --- |
| 2.341 | V1 (Br p 92%) | C1 (Fe d 88% and Br p 10%) | 0.0055, 0.0044, 0.0029 | 0.0034 | 0.0027 | 0.0018 | weak |
| 2.372 | V1 (Br p 92%) | C2 (Fe d 83% and Br p 13%) | 0.0364, 0.0292, 0.0000 | 0.0227 | 0.0182 | 0.0000 | weak |
| 2.426 | V1 (Br p 92%) | C3 (Fe d 61% and Br p 27%) | 0.1099, 0.0067, 0.0560 | 0.0700 | 0.0043 | 0.0357 | allowed |
| 2.467 | V1 (Br p 92%) | C4 (Fe d 76% and Br p 19%) | 0.0038, 0.0016, 0.0152 | 0.0025 | 0.0011 | 0.0098 | weak |
| 2.557 | V2 (Br p 89%) | C1 (Fe d 88% and Br p 10%) | 0.0001, 0.0103, 0.0005 | 0.0001 | 0.0069 | 0.0004 | weak |
| 2.575 | V1 (Br p 92%) | C5 (Fe d 44%, Br p 39% and Sn s 13%) | 0.0241, 0.0047, 0.0091 | 0.0163 | 0.0032 | 0.0062 | weak |
| 2.588 | V2 (Br p 89%) | C2 (Fe d 83% and Br p 13%) | 0.0105, 0.0070, 0.0020 | 0.0071 | 0.0048 | 0.0014 | weak |
| 2.598 | V1 (Br p 92%) | C6 (Fe d 76% and Br p 20%) | 0.0010, 0.0000, 0.0183 | 0.0007 | 0.0000 | 0.0125 | weak |
| 2.622 | V3 (Br p 93%) | C1 (Fe d 88% and Br p 10%) | 0.0103, 0.0003, 0.0061 | 0.0071 | 0.0002 | 0.0042 | weak |
| 2.642 | V2 (Br p 89%) | C3 (Fe d 61% and Br p 27%) | 0.0266, 0.0004, 0.0005 | 0.0185 | 0.0003 | 0.0003 | weak |

The lowest transition, at Γ, goes from Br p 89% and Fe d 10% to Fe d 59%, Br p 26% and Sn s 11%. It is allowed, with f = 0.071 along x.

#### The spectrum

These are rows of VASP's imaginary part, every 0.1 eV and then every 0.5, on the 4×4×3 mesh, from just under the gap, before any shift.

```
  frequency dependent IMAGINARY DIELECTRIC FUNCTION (independent particle, no local field effects) density-density
     E(ev)      X         Y         Z        XY        YZ        ZX
    2.000000    0.000000    0.000000    0.000000    0.000000    0.000000    0.000000
    2.100000    0.000000    0.000000    0.000000    0.000000    0.000000    0.000000
    2.200000    0.000000    0.000000    0.000000    0.000000    0.000000    0.000000
    2.300000    0.027468    0.008700    0.007106    0.010412    0.000108    0.003408
    2.400000    0.996493    0.438221    0.411834   -0.044038    0.089758   -0.263786
    2.500000    1.566850    1.114290    1.761436    0.064456   -0.229358   -0.513942
    2.600000    1.903542    1.699438    2.603440   -0.041025   -0.063754   -0.277948
    2.700000    2.397845    2.312898    3.077140    0.030056   -0.152435    0.162834
    2.800000    3.094584    2.976074    4.134931    0.238227    1.199541   -0.319250
    2.900000    2.597926    2.707986    3.064552    0.002382    0.553533    0.049145
    3.000000    2.532032    2.456749    2.490020    0.524326    0.677527   -0.100614
    3.100000    2.028726    1.958201    1.917270    0.282029    0.265684   -0.345765
    3.200000    1.903542    1.556238    1.559053    0.003159    0.091234   -0.215763
    3.300000    1.910880    1.621050    1.764276    0.317623    0.018618   -0.294469
    3.400000    1.825463    1.212983    1.654848    0.040782    0.302979   -0.201353
    3.500000    1.823250    1.047220    2.078897    0.009304    0.453748   -0.092684
    3.600000    2.073213    1.471412    2.463108   -0.049640    0.760510   -0.304536
    3.700000    2.292331    1.178271    1.804472   -0.211644    0.518035   -0.317090
    3.800000    1.738740    1.233426    1.671377    0.164448    0.548356    0.176509
    3.900000    1.466197    1.279890    1.350039   -0.019619    0.251692   -0.112834
    4.000000    1.276247    0.875777    1.043619   -0.114953    0.107162    0.169665
    4.100000    1.533324    0.944040    1.084267   -0.123495    0.128143   -0.139975
    4.200000    1.104280    0.794481    1.031879   -0.134581    0.210252   -0.104540
    4.300000    0.873856    0.853745    0.966561   -0.099304    0.212470   -0.173036
    4.400000    0.864621    0.960234    1.250835    0.014839    0.169819    0.015885
    4.500000    0.944324    0.967372    1.099891    0.023745    0.158539    0.154693
    4.600000    1.033187    0.956939    1.009904    0.103430   -0.074779    0.139596
    4.700000    1.397190    0.857670    0.934853   -0.091734    0.053159   -0.027448
    4.800000    1.031357    1.229839    1.287563    0.052557    0.046384    0.106959
    4.900000    1.029441    1.064276    0.954683    0.192813    0.157885    0.169226
    5.000000    0.833066    0.939559    0.648883    0.061987    0.203377    0.101963
    5.100000    0.567396    0.633804    0.558238   -0.005239    0.072339    0.012021
    5.200000    0.359695    0.259887    0.252185    0.055313    0.060757    0.063120
    5.300000    0.227160    0.078152    0.104125   -0.032288    0.041659   -0.064543
    5.400000    0.013138    0.008373    0.013780    0.000733    0.003269    0.000260
    5.500000    0.612776    0.141861    0.206173    0.046435    0.017021   -0.203882
    5.600000    1.873895    1.465739    2.192198    0.106880    0.051823    0.107916
    5.700000    3.205568    3.928918    3.468312   -0.298690    0.190737    0.645446
    5.800000    4.285833    5.051411    4.144834   -0.284067    0.289893   -0.015730
    5.900000    3.160940    4.101301    2.666968    0.161553   -0.069375   -0.420590
    6.000000    2.661490    2.299157    2.538291    0.328395    0.544770    1.218769
    6.100000    1.963156    1.506473    3.786923   -0.013130   -0.355305    0.054331
    6.200000    1.204834    0.955250    1.513297    0.091474    0.045613    0.121853
    6.300000    1.177619    1.077162    2.229240   -0.066363    0.062859    0.210795
    6.400000    1.990231    1.146388    2.880608   -0.234933    0.186217   -0.108729
    6.500000    2.570504    1.745946    2.005241   -0.031729    0.269162    0.020074
    6.600000    2.902074    2.247231    2.359946    0.039291    0.250491   -0.040645
    6.700000    2.152945    2.521000    3.085586    0.296133    0.095218   -0.225949
    6.800000    2.561849    2.966918    2.664835    0.102978   -0.206508   -0.119010
    6.900000    3.362145    3.113716    3.469020   -0.061017    0.141856    0.036565
    7.000000    4.208232    3.126185    3.585624    0.192606    0.162399   -0.156475
    7.100000    4.611174    3.526680    3.512563   -0.180236    0.537513   -0.328898
    7.200000    4.242449    3.298902    3.674801   -0.068713    0.320031   -0.293195
    7.300000    3.715849    3.919649    3.086565    0.280996   -0.064681   -0.262019
    7.400000    3.064454    3.321404    3.184533    0.010292    0.136024    0.218207
    7.500000    3.255020    2.918892    3.087683    0.086815    0.264348   -0.152444
    7.600000    2.526021    2.913362    2.793047   -0.286099    0.322934   -0.078638
    7.700000    2.710899    2.927026    3.045289   -0.142976    0.152842   -0.141939
    7.800000    2.673097    2.800482    3.178851   -0.164950   -0.110698    0.030367
    7.900000    2.622328    2.764952    3.148754   -0.144418   -0.039691    0.051265
    8.000000    3.147592    3.245888    3.735212    0.166186   -0.073716    0.123119
    8.100000    3.195786    3.371970    3.568790    0.183709   -0.162289   -0.085379
    8.200000    3.741950    3.790779    3.836723    0.113141   -0.444175   -0.058161
    8.300000    3.901083    4.019111    4.103310   -0.119908   -0.339463    0.347175
    8.400000    3.528815    3.489269    3.481190   -0.059020   -0.341765    0.414789
    8.500000    3.684939    3.959565    4.387843    0.040332   -0.539619    0.501185
    8.600000    3.865231    3.926221    4.240322   -0.087789   -0.540373    0.324056
    8.700000    4.577880    4.504500    4.190384   -0.330989   -0.358380    0.210708
    8.800000    4.520681    4.705538    5.289426   -0.270608   -0.178424   -0.043131
    8.900000    4.509149    4.663078    4.476382   -0.143135   -0.064092   -0.067766
    9.000000    4.358323    4.041572    4.576522   -0.225224   -0.002733    0.065210
    9.100000    4.723123    4.255337    4.373531   -0.146171    0.035009   -0.187106
    9.200000    4.949722    4.640469    4.290429   -0.038721    0.185170   -0.267034
    9.300000    5.261948    4.444717    4.807347   -0.139311    0.242490   -0.081792
    9.400000    5.162214    4.927713    4.708560   -0.139364    0.188338    0.100563
    9.500000    5.216208    5.168512    4.930023   -0.041666    0.238527    0.033598
    9.600000    4.899047    5.189357    5.135708    0.042006   -0.009435    0.065306
    9.700000    5.201709    5.263138    5.076838    0.188658    0.238442    0.132784
    9.800000    5.764541    5.393872    5.239646    0.119695    0.314283    0.078829
    9.900000    5.503567    5.648769    5.118951    0.122976    0.055450    0.015915
   10.000000    5.461793    5.422184    5.060537   -0.054826   -0.050160   -0.023979
   10.100000    5.529643    5.306189    5.347434    0.104849    0.053398    0.087901
   10.200000    5.063208    5.342638    5.071249    0.212068    0.010795    0.133770
   10.300000    5.315443    5.163492    4.780924    0.093372   -0.107781    0.060657
   10.400000    5.161445    5.270062    4.719765    0.124961    0.164704   -0.137849
   10.500000    4.922306    4.870143    4.558257   -0.144625    0.066422   -0.257633
   10.600000    4.311349    4.733001    4.468754   -0.100456    0.122983   -0.173309
   10.700000    4.461346    4.814883    4.336594    0.042095    0.303369   -0.143011
   10.800000    4.241865    4.643707    4.135473   -0.012711    0.209111   -0.155276
   10.900000    3.896694    4.470344    3.903499   -0.079779    0.220928   -0.241329
   11.000000    3.677499    3.818718    3.594643   -0.053392    0.023401   -0.310229
   11.100000    3.651294    3.719115    3.718048   -0.152552   -0.065579   -0.069410
   11.200000    3.497064    3.571645    3.646867    0.019699    0.002819   -0.087461
   11.300000    3.246753    3.255870    3.379480    0.008330   -0.154696   -0.104359
   11.400000    3.264837    3.436498    3.438030   -0.062258   -0.023595   -0.131803
   11.500000    3.147290    3.391745    3.302750    0.010248    0.089695   -0.110145
   11.600000    3.099897    3.332694    3.035338   -0.023805    0.216843   -0.134287
   11.700000    3.167060    3.127811    2.999983   -0.033560    0.158271   -0.068099
   11.800000    2.926035    2.990486    2.845670    0.046939   -0.011696   -0.011267
   11.900000    2.899454    2.804932    2.773457    0.053030    0.074141   -0.042201
   12.000000    2.760697    2.570330    2.715786    0.040197    0.058044   -0.001927
   12.100000    2.723461    2.509759    2.789566    0.029428    0.011783    0.048424
   12.200000    2.714178    2.546439    2.586542    0.058665    0.142840    0.023930
   12.500000    2.360750    2.384582    2.390401    0.073955    0.032238    0.109523
   13.000000    1.907934    2.001645    1.933180    0.014673   -0.032642    0.028940
   13.500000    1.619011    1.666425    1.523836   -0.018596   -0.119116   -0.030472
   14.000000    1.238149    1.420032    1.391583    0.017807   -0.108246    0.008271
   14.500000    1.174400    1.338524    1.244013   -0.039498   -0.075089    0.062724
   15.000000    1.083046    1.088233    1.086538   -0.040816   -0.019185   -0.003584
   15.500000    0.883270    0.978514    0.961089   -0.045769   -0.059789   -0.001172
   16.000000    0.941161    1.005596    1.036288   -0.021017   -0.002044    0.008341
   16.500000    0.851466    0.911701    1.025103    0.012863   -0.049113   -0.002835
   17.000000    0.755516    0.803766    0.723751   -0.025979   -0.005037   -0.010670
   17.500000    0.700771    0.714912    0.673007    0.013909   -0.009770    0.020374
   18.000000    0.611972    0.665009    0.643416   -0.002673    0.015786    0.008811
   18.500000    0.618749    0.604965    0.645628   -0.011294   -0.005421    0.005252
   19.000000    0.543693    0.551936    0.582113    0.001445   -0.003755    0.029717
   19.500000    0.500309    0.488159    0.497659    0.005942   -0.005358    0.021290
   20.000000    0.462946    0.448362    0.455535   -0.016244   -0.007001   -0.000238
   20.500000    0.403645    0.404878    0.429414    0.002990   -0.008258   -0.006325
   21.000000    0.380197    0.356977    0.374719    0.006891   -0.009459    0.008317
   21.500000    0.325997    0.342508    0.343491    0.009411   -0.012764   -0.002780
   22.000000    0.304102    0.306348    0.321937   -0.007077   -0.007978    0.000686
   22.500000    0.300489    0.305053    0.274696    0.009976   -0.021182    0.006288
   23.000000    0.260246    0.272655    0.271108   -0.003508   -0.000840   -0.001995
   23.500000    0.246783    0.242150    0.243759   -0.001669   -0.008939   -0.000670
   24.000000    0.234891    0.232679    0.230220    0.001532   -0.000606   -0.000440
```

Every transition under 30 eV was moved up by the 0.743 eV that brings the gap to HSE06's, with its dipole kept, and ε₁ was found again. That takes the mean static permittivity from 4.04 to 3.72, with principal values from 3.56 to 3.87.

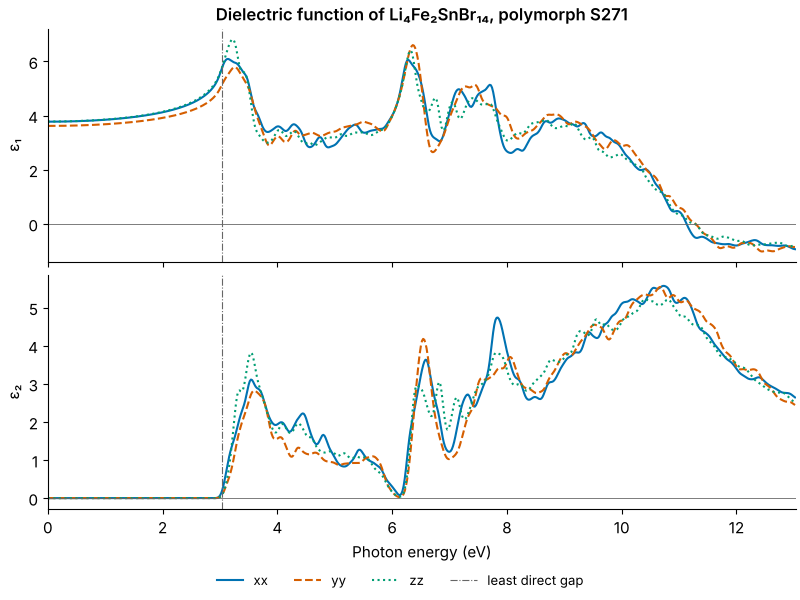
The real (top) and imaginary (bottom) diagonal parts of the dielectric tensor from independent transitions in r²SCAN+rVV10+U, moved up by 0.74 eV to HSE06's gap, smoothed by 0.05 eV.

The table gives the tensor that results, in the axes above, each value as a mean over 0.02 eV. The complex index is n + ik = √ε, the absorption coefficient is α = 4πk/λ, and the reflectance face on is |(√ε − 1)/(√ε + 1)|². In the table n, k and α are those of the mean of the tensor's diagonal, and R is the mean over its three principal polarisations.

| Energy (eV) | ε₁ xx | ε₁ yy | ε₁ zz | ε₁ xy | ε₁ xz | ε₁ yz | ε₂ xx | ε₂ yy | ε₂ zz | ε₂ xy | ε₂ xz | ε₂ yz | n | k | α (1/µm) | R (%) |
| --- | --- | --- | --- | --- | --- | --- | --- | --- | --- | --- | --- | --- | --- | --- | --- | --- |
| 0.0 | 3.77 | 3.62 | 3.78 | 0.01 | -0.07 | 0.10 | 0.00 | 0.00 | 0.00 | 0.00 | 0.00 | 0.00 | 1.930 | 0.000 | 0.00 | 10.1 |
| 0.5 | 3.79 | 3.63 | 3.80 | 0.01 | -0.07 | 0.10 | 0.00 | 0.00 | 0.00 | 0.00 | 0.00 | 0.00 | 1.934 | 0.000 | 0.00 | 10.1 |
| 1.0 | 3.85 | 3.68 | 3.85 | 0.02 | -0.08 | 0.11 | 0.00 | 0.00 | 0.00 | 0.00 | 0.00 | 0.00 | 1.947 | 0.000 | 0.00 | 10.3 |
| 1.5 | 3.95 | 3.77 | 3.96 | 0.02 | -0.09 | 0.12 | 0.00 | 0.00 | 0.00 | 0.00 | 0.00 | 0.00 | 1.972 | 0.000 | 0.00 | 10.7 |
| 2.0 | 4.12 | 3.91 | 4.14 | 0.02 | -0.10 | 0.13 | 0.00 | 0.00 | 0.00 | 0.00 | 0.00 | 0.00 | 2.015 | 0.000 | 0.00 | 11.3 |
| 2.1 | 4.17 | 3.95 | 4.19 | 0.02 | -0.11 | 0.14 | 0.00 | 0.00 | 0.00 | 0.00 | 0.00 | 0.00 | 2.026 | 0.000 | 0.00 | 11.5 |
| 2.2 | 4.23 | 4.00 | 4.25 | 0.03 | -0.11 | 0.14 | 0.00 | 0.00 | 0.00 | 0.00 | 0.00 | 0.00 | 2.039 | 0.000 | 0.00 | 11.7 |
| 2.3 | 4.29 | 4.05 | 4.31 | 0.03 | -0.12 | 0.15 | 0.00 | 0.00 | 0.00 | 0.00 | 0.00 | 0.00 | 2.054 | 0.000 | 0.00 | 11.9 |
| 2.4 | 4.36 | 4.11 | 4.39 | 0.03 | -0.13 | 0.16 | 0.00 | 0.00 | 0.00 | 0.00 | 0.00 | 0.00 | 2.071 | 0.000 | 0.00 | 12.2 |
| 2.5 | 4.45 | 4.18 | 4.48 | 0.03 | -0.14 | 0.16 | 0.00 | 0.00 | 0.00 | 0.00 | 0.00 | 0.00 | 2.091 | 0.000 | 0.00 | 12.4 |
| 2.6 | 4.55 | 4.27 | 4.59 | 0.04 | -0.15 | 0.17 | 0.00 | 0.00 | 0.00 | 0.00 | 0.00 | 0.00 | 2.115 | 0.000 | 0.00 | 12.8 |
| 2.7 | 4.68 | 4.37 | 4.73 | 0.04 | -0.17 | 0.18 | 0.00 | 0.00 | 0.00 | 0.00 | 0.00 | 0.00 | 2.143 | 0.000 | 0.00 | 13.2 |
| 2.8 | 4.85 | 4.50 | 4.90 | 0.05 | -0.19 | 0.19 | 0.00 | 0.00 | 0.00 | 0.00 | 0.00 | 0.00 | 2.179 | 0.000 | 0.00 | 13.7 |
| 2.9 | 5.08 | 4.68 | 5.14 | 0.06 | -0.23 | 0.21 | 0.00 | 0.00 | 0.00 | 0.00 | 0.00 | 0.00 | 2.228 | 0.000 | 0.00 | 14.5 |
| 3.0 | 5.48 | 4.95 | 5.51 | 0.08 | -0.31 | 0.23 | 0.00 | 0.00 | 0.00 | 0.00 | 0.00 | 0.00 | 2.305 | 0.000 | 0.00 | 15.6 |
| 3.1 | 6.15 | 5.46 | 6.22 | -0.01 | -0.58 | 0.26 | 0.67 | 0.35 | 0.35 | 0.06 | -0.11 | 0.01 | 2.439 | 0.094 | 2.95 | 17.5 |
| 3.2 | 5.92 | 5.71 | 6.87 | 0.05 | -0.28 | 0.16 | 1.38 | 0.66 | 1.37 | 0.16 | -0.85 | -0.19 | 2.493 | 0.228 | 7.39 | 18.7 |
| 3.3 | 6.10 | 5.89 | 6.60 | -0.01 | -0.11 | 0.51 | 2.25 | 1.78 | 3.85 | 0.20 | -1.25 | 0.05 | 2.542 | 0.517 | 17.28 | 20.8 |
| 3.4 | 5.43 | 5.37 | 5.59 | 0.13 | 0.20 | 0.73 | 2.36 | 2.12 | 2.42 | -0.30 | 0.40 | -0.48 | 2.387 | 0.481 | 16.58 | 18.6 |
| 3.5 | 5.55 | 5.18 | 5.08 | 0.28 | -0.20 | 1.05 | 3.20 | 2.51 | 3.56 | 0.28 | -0.09 | 0.90 | 2.386 | 0.648 | 22.99 | 19.4 |
| 3.6 | 4.11 | 4.24 | 3.36 | 0.09 | -0.04 | 0.01 | 2.97 | 2.91 | 3.37 | 0.17 | 0.20 | 0.67 | 2.107 | 0.732 | 26.72 | 17.4 |
| 3.7 | 3.85 | 3.63 | 3.38 | 0.23 | -0.15 | 0.09 | 3.03 | 2.77 | 2.77 | 0.51 | -0.20 | 0.70 | 2.029 | 0.704 | 26.40 | 16.0 |
| 3.8 | 3.30 | 3.07 | 3.14 | -0.21 | -0.20 | -0.14 | 2.46 | 2.59 | 2.28 | 0.32 | -0.31 | 0.48 | 1.894 | 0.645 | 24.85 | 14.0 |
| 3.9 | 3.43 | 2.96 | 3.10 | -0.24 | 0.10 | -0.17 | 1.95 | 1.49 | 1.89 | 0.01 | -0.33 | 0.28 | 1.843 | 0.482 | 19.07 | 11.4 |
| 4.0 | 3.75 | 3.33 | 3.56 | 0.00 | -0.14 | 0.01 | 1.89 | 1.57 | 1.72 | 0.16 | -0.18 | 0.01 | 1.935 | 0.446 | 18.07 | 12.2 |
| 4.1 | 3.50 | 2.94 | 3.31 | -0.29 | 0.06 | 0.12 | 2.12 | 1.69 | 2.30 | 0.22 | -0.48 | 0.49 | 1.882 | 0.540 | 22.46 | 12.6 |
| 4.2 | 3.46 | 2.96 | 3.26 | -0.13 | 0.18 | 0.07 | 1.67 | 1.20 | 1.64 | -0.06 | -0.29 | 0.25 | 1.841 | 0.408 | 17.36 | 10.7 |
| 4.3 | 3.77 | 3.58 | 3.61 | -0.26 | -0.02 | 0.26 | 2.28 | 1.28 | 1.83 | 0.12 | -0.15 | 0.24 | 1.965 | 0.457 | 19.93 | 12.7 |
| 4.4 | 3.55 | 3.14 | 3.19 | -0.23 | 0.20 | -0.04 | 2.04 | 1.13 | 1.80 | -0.11 | -0.27 | 0.49 | 1.868 | 0.444 | 19.78 | 11.4 |
| 4.5 | 2.81 | 3.31 | 2.96 | 0.07 | 0.47 | -0.19 | 1.98 | 1.07 | 1.36 | -0.18 | -0.32 | 0.40 | 1.787 | 0.412 | 18.78 | 10.5 |
| 4.6 | 2.89 | 3.49 | 3.17 | -0.05 | 0.26 | -0.30 | 1.57 | 1.15 | 1.89 | -0.04 | -0.31 | 0.20 | 1.832 | 0.419 | 19.56 | 10.9 |
| 4.7 | 3.24 | 3.37 | 3.14 | -0.11 | 0.37 | -0.26 | 1.27 | 1.29 | 1.35 | 0.03 | 0.06 | 0.15 | 1.836 | 0.355 | 16.90 | 10.1 |
| 4.8 | 3.13 | 3.25 | 3.11 | 0.00 | 0.06 | -0.17 | 1.93 | 0.98 | 1.20 | -0.06 | -0.07 | 0.13 | 1.818 | 0.377 | 18.32 | 10.2 |
| 4.9 | 2.78 | 3.35 | 3.13 | 0.02 | 0.09 | -0.12 | 1.26 | 0.99 | 1.30 | -0.05 | -0.03 | 0.09 | 1.788 | 0.331 | 16.44 | 9.3 |
| 5.0 | 2.79 | 3.36 | 3.01 | 0.11 | 0.22 | -0.14 | 1.05 | 0.95 | 1.24 | 0.00 | -0.22 | 0.07 | 1.774 | 0.305 | 15.46 | 9.0 |
| 5.1 | 3.15 | 3.56 | 3.38 | 0.09 | 0.34 | -0.12 | 0.83 | 0.85 | 1.19 | 0.01 | -0.04 | 0.06 | 1.852 | 0.259 | 13.37 | 9.7 |
| 5.2 | 3.39 | 3.55 | 3.17 | 0.03 | 0.26 | -0.16 | 0.76 | 0.87 | 1.17 | 0.06 | 0.02 | 0.17 | 1.852 | 0.252 | 13.29 | 9.7 |
| 5.3 | 3.54 | 3.65 | 3.37 | 0.00 | 0.13 | -0.22 | 0.98 | 0.92 | 1.02 | 0.04 | 0.21 | 0.00 | 1.894 | 0.258 | 13.85 | 10.2 |
| 5.4 | 3.80 | 3.73 | 3.32 | -0.11 | 0.03 | -0.02 | 1.47 | 0.95 | 1.19 | -0.09 | -0.01 | 0.03 | 1.927 | 0.312 | 17.09 | 11.1 |
| 5.5 | 3.40 | 3.88 | 3.50 | 0.10 | 0.14 | -0.08 | 1.15 | 1.03 | 1.10 | 0.00 | 0.10 | 0.15 | 1.917 | 0.285 | 15.91 | 10.7 |
| 5.6 | 3.41 | 3.68 | 3.30 | 0.07 | 0.06 | -0.03 | 0.94 | 1.02 | 0.97 | 0.04 | 0.16 | 0.13 | 1.879 | 0.261 | 14.80 | 10.1 |
| 5.7 | 3.48 | 3.56 | 3.38 | -0.05 | -0.07 | -0.06 | 0.94 | 1.21 | 0.81 | 0.04 | 0.16 | 0.20 | 1.882 | 0.262 | 15.16 | 10.2 |
| 5.8 | 3.53 | 3.40 | 3.46 | -0.03 | -0.05 | -0.20 | 1.03 | 1.15 | 0.74 | 0.01 | -0.11 | 0.26 | 1.880 | 0.260 | 15.26 | 10.2 |
| 5.9 | 3.60 | 3.52 | 3.55 | -0.02 | 0.00 | -0.18 | 0.39 | 0.33 | 0.34 | 0.06 | 0.10 | 0.09 | 1.888 | 0.093 | 5.56 | 9.6 |
| 6.0 | 3.94 | 3.94 | 3.95 | -0.09 | -0.09 | -0.13 | 0.29 | 0.15 | 0.13 | 0.01 | -0.04 | 0.01 | 1.986 | 0.048 | 2.91 | 10.9 |
| 6.1 | 4.44 | 4.51 | 4.48 | -0.02 | -0.01 | -0.11 | 0.05 | 0.01 | 0.02 | 0.00 | -0.01 | 0.01 | 2.116 | 0.007 | 0.42 | 12.8 |
| 6.2 | 5.54 | 5.27 | 5.28 | -0.01 | -0.12 | -0.06 | 0.02 | 0.01 | 0.02 | 0.00 | 0.00 | 0.00 | 2.316 | 0.004 | 0.23 | 15.7 |
| 6.3 | 6.13 | 6.42 | 6.62 | -0.08 | 0.18 | -0.01 | 2.09 | 0.87 | 0.98 | 0.31 | -0.42 | 0.04 | 2.541 | 0.258 | 16.49 | 19.6 |
| 6.4 | 5.95 | 6.81 | 5.63 | -0.29 | 0.31 | -0.27 | 2.42 | 2.57 | 3.27 | -0.25 | -0.08 | 0.11 | 2.536 | 0.543 | 35.21 | 20.8 |
| 6.5 | 5.60 | 6.01 | 5.16 | 0.37 | -0.34 | 0.01 | 3.15 | 4.20 | 2.74 | -0.42 | 0.17 | 0.14 | 2.461 | 0.683 | 45.02 | 20.9 |
| 6.6 | 4.42 | 3.77 | 4.24 | 0.08 | -0.42 | 0.07 | 4.25 | 4.31 | 2.41 | 0.18 | -0.45 | 0.08 | 2.199 | 0.831 | 55.62 | 19.5 |
| 6.7 | 3.25 | 2.66 | 4.46 | -0.02 | 0.63 | -0.03 | 3.26 | 2.83 | 2.09 | 0.07 | -0.06 | 0.19 | 1.982 | 0.688 | 46.70 | 15.9 |
| 6.8 | 3.32 | 2.86 | 4.94 | -0.04 | -0.24 | -0.32 | 2.57 | 1.75 | 3.65 | 0.25 | -0.07 | -0.28 | 2.033 | 0.653 | 45.03 | 15.2 |
| 6.9 | 3.39 | 3.20 | 3.06 | 0.11 | 0.02 | 0.12 | 1.32 | 1.24 | 2.04 | -0.09 | 0.08 | 0.02 | 1.841 | 0.416 | 29.09 | 10.8 |
| 7.0 | 4.07 | 4.00 | 4.57 | -0.15 | -0.03 | 0.08 | 1.14 | 1.01 | 1.77 | 0.07 | 0.20 | 0.15 | 2.077 | 0.314 | 22.30 | 13.2 |
| 7.1 | 5.02 | 4.44 | 4.65 | -0.12 | -0.29 | 0.09 | 1.58 | 1.11 | 2.71 | -0.20 | 0.07 | 0.10 | 2.207 | 0.408 | 29.37 | 15.7 |
| 7.2 | 5.13 | 5.02 | 3.79 | 0.14 | -0.09 | 0.05 | 2.42 | 1.46 | 1.82 | -0.28 | -0.05 | 0.28 | 2.199 | 0.432 | 31.55 | 15.6 |
| 7.3 | 4.79 | 5.19 | 4.55 | 0.21 | -0.16 | -0.11 | 2.79 | 2.09 | 2.04 | -0.01 | -0.11 | 0.25 | 2.259 | 0.510 | 37.72 | 17.0 |
| 7.4 | 4.21 | 5.09 | 4.74 | 0.16 | -0.23 | -0.35 | 2.23 | 2.15 | 2.47 | 0.22 | -0.04 | 0.16 | 2.223 | 0.514 | 38.55 | 16.5 |
| 7.5 | 4.82 | 5.02 | 4.47 | -0.08 | -0.04 | -0.26 | 2.74 | 3.25 | 3.06 | 0.30 | -0.33 | -0.34 | 2.282 | 0.660 | 50.17 | 18.6 |
| 7.6 | 4.89 | 4.30 | 4.39 | -0.14 | 0.12 | 0.19 | 3.01 | 3.05 | 2.88 | 0.04 | -0.20 | -0.24 | 2.231 | 0.668 | 51.47 | 18.1 |
| 7.7 | 5.38 | 4.36 | 4.52 | -0.04 | -0.13 | 0.16 | 3.27 | 3.30 | 3.09 | 0.12 | 0.09 | 0.11 | 2.291 | 0.703 | 54.86 | 19.1 |
| 7.8 | 3.96 | 4.37 | 3.69 | -0.18 | -0.08 | 0.09 | 4.63 | 3.18 | 3.75 | -0.11 | -0.25 | 0.36 | 2.187 | 0.881 | 69.69 | 20.0 |
| 7.9 | 2.94 | 3.89 | 3.36 | -0.03 | 0.05 | -0.22 | 4.78 | 3.45 | 3.92 | -0.19 | -0.30 | 0.29 | 2.083 | 0.972 | 77.81 | 20.5 |
| 8.0 | 2.65 | 4.13 | 2.89 | 0.16 | 0.02 | -0.30 | 3.71 | 3.60 | 3.20 | 0.26 | -0.24 | 0.06 | 1.997 | 0.877 | 71.12 | 18.2 |
| 8.1 | 2.53 | 3.28 | 3.13 | -0.24 | 0.34 | 0.05 | 3.22 | 3.68 | 2.82 | 0.24 | -0.17 | 0.04 | 1.921 | 0.843 | 69.21 | 17.0 |
| 8.2 | 2.96 | 3.13 | 3.55 | -0.17 | 0.13 | -0.04 | 3.19 | 3.23 | 3.01 | 0.02 | -0.04 | 0.09 | 1.963 | 0.800 | 66.50 | 16.7 |
| 8.3 | 2.68 | 3.38 | 3.34 | -0.31 | 0.12 | -0.20 | 2.60 | 2.89 | 2.74 | -0.25 | -0.10 | 0.41 | 1.910 | 0.718 | 60.39 | 15.0 |
| 8.4 | 3.08 | 3.40 | 3.69 | 0.00 | 0.21 | -0.36 | 2.53 | 2.89 | 2.86 | -0.21 | -0.23 | 0.07 | 1.971 | 0.701 | 59.69 | 15.5 |
| 8.5 | 3.25 | 3.51 | 3.64 | -0.02 | 0.25 | -0.37 | 2.62 | 2.64 | 3.01 | -0.13 | 0.03 | -0.03 | 1.988 | 0.694 | 59.78 | 15.5 |
| 8.6 | 3.55 | 3.71 | 3.73 | 0.01 | 0.23 | -0.34 | 2.45 | 2.75 | 3.19 | -0.10 | 0.12 | 0.09 | 2.034 | 0.688 | 59.99 | 16.0 |
| 8.7 | 3.84 | 4.08 | 3.96 | 0.20 | 0.29 | -0.41 | 3.09 | 3.04 | 3.51 | -0.07 | 0.07 | 0.09 | 2.129 | 0.755 | 66.57 | 17.9 |
| 8.8 | 3.73 | 3.97 | 3.49 | 0.05 | 0.09 | -0.42 | 2.96 | 3.22 | 3.63 | 0.10 | 0.04 | -0.24 | 2.084 | 0.784 | 69.95 | 17.7 |
| 8.9 | 3.91 | 4.04 | 3.51 | -0.12 | 0.15 | -0.36 | 3.25 | 3.59 | 3.51 | 0.24 | 0.17 | -0.36 | 2.117 | 0.815 | 73.50 | 18.4 |
| 9.0 | 3.86 | 3.83 | 3.70 | -0.28 | 0.39 | -0.18 | 3.34 | 3.78 | 3.49 | 0.03 | 0.02 | -0.36 | 2.119 | 0.834 | 76.11 | 18.7 |
| 9.1 | 3.57 | 3.60 | 3.41 | -0.19 | 0.36 | -0.14 | 3.73 | 3.74 | 3.79 | -0.12 | 0.13 | -0.32 | 2.083 | 0.901 | 83.15 | 19.2 |
| 9.2 | 3.49 | 3.75 | 3.69 | -0.08 | 0.06 | -0.12 | 4.01 | 4.01 | 4.44 | -0.22 | 0.54 | -0.59 | 2.141 | 0.970 | 90.42 | 20.7 |
| 9.3 | 3.71 | 3.66 | 3.30 | -0.14 | -0.12 | 0.04 | 3.96 | 4.40 | 4.59 | -0.18 | 0.46 | -0.48 | 2.139 | 1.009 | 95.14 | 21.3 |
| 9.4 | 3.62 | 3.57 | 3.05 | -0.28 | -0.24 | 0.27 | 4.60 | 4.39 | 4.22 | -0.18 | 0.24 | -0.47 | 2.120 | 1.039 | 98.96 | 21.6 |
| 9.5 | 3.34 | 3.37 | 3.44 | 0.03 | -0.37 | 0.38 | 4.04 | 4.49 | 4.33 | -0.49 | 0.11 | -0.39 | 2.103 | 1.019 | 98.08 | 21.2 |
| 9.6 | 3.42 | 3.07 | 2.65 | 0.10 | -0.21 | 0.39 | 3.96 | 4.43 | 4.50 | -0.14 | -0.08 | -0.08 | 2.039 | 1.053 | 102.48 | 21.3 |
| 9.7 | 3.25 | 2.67 | 2.86 | 0.11 | -0.10 | 0.33 | 4.65 | 4.34 | 4.64 | -0.34 | -0.10 | -0.13 | 2.040 | 1.113 | 109.43 | 22.2 |
| 9.8 | 3.43 | 3.05 | 2.45 | 0.18 | -0.24 | 0.35 | 4.78 | 4.04 | 4.30 | -0.21 | -0.07 | 0.06 | 2.033 | 1.075 | 106.82 | 21.6 |
| 9.9 | 3.00 | 2.95 | 2.39 | 0.33 | -0.03 | 0.36 | 4.82 | 4.49 | 4.39 | -0.15 | -0.23 | 0.24 | 2.015 | 1.133 | 113.67 | 22.4 |
| 10.0 | 2.72 | 2.69 | 2.56 | 0.17 | 0.19 | 0.16 | 5.04 | 4.65 | 4.61 | 0.04 | -0.14 | 0.16 | 2.014 | 1.183 | 119.95 | 23.2 |
| 10.1 | 2.39 | 2.94 | 2.27 | 0.17 | 0.14 | 0.16 | 5.06 | 4.85 | 4.72 | 0.04 | 0.13 | 0.11 | 2.004 | 1.218 | 124.65 | 23.8 |
| 10.2 | 2.09 | 2.62 | 2.29 | 0.26 | 0.01 | 0.12 | 5.20 | 5.14 | 4.93 | -0.12 | 0.15 | 0.27 | 1.992 | 1.278 | 132.17 | 24.8 |
| 10.3 | 1.97 | 2.45 | 2.30 | 0.20 | 0.02 | -0.02 | 5.33 | 5.42 | 4.98 | 0.03 | 0.04 | 0.13 | 1.993 | 1.315 | 137.33 | 25.4 |
| 10.4 | 2.16 | 2.08 | 1.85 | 0.19 | -0.02 | 0.22 | 5.11 | 5.40 | 5.38 | 0.09 | 0.13 | 0.22 | 1.962 | 1.350 | 142.33 | 26.0 |
| 10.5 | 1.97 | 1.85 | 1.59 | 0.07 | -0.08 | -0.01 | 5.41 | 5.28 | 5.20 | 0.11 | -0.04 | 0.31 | 1.923 | 1.376 | 146.48 | 26.3 |
| 10.6 | 1.39 | 1.77 | 1.20 | 0.04 | -0.09 | -0.24 | 5.35 | 5.33 | 5.01 | 0.17 | 0.09 | 0.18 | 1.855 | 1.410 | 151.46 | 26.8 |
| 10.7 | 1.28 | 1.24 | 1.25 | 0.01 | -0.08 | -0.12 | 5.76 | 5.67 | 5.11 | 0.03 | 0.06 | 0.02 | 1.859 | 1.482 | 160.77 | 28.3 |
| 10.8 | 0.79 | 1.02 | 0.93 | 0.09 | -0.03 | 0.00 | 5.61 | 5.06 | 5.34 | 0.05 | -0.02 | 0.00 | 1.779 | 1.501 | 164.31 | 28.7 |
| 10.9 | 0.34 | 0.78 | 0.48 | 0.09 | -0.07 | -0.04 | 5.04 | 5.38 | 4.90 | 0.12 | 0.06 | 0.02 | 1.683 | 1.517 | 167.59 | 29.2 |
| 11.0 | 0.46 | 0.52 | 0.21 | -0.05 | -0.22 | -0.02 | 5.08 | 5.03 | 4.70 | 0.11 | 0.11 | -0.07 | 1.635 | 1.510 | 168.31 | 29.1 |
| 11.1 | 0.21 | 0.53 | 0.34 | -0.10 | -0.35 | 0.17 | 5.40 | 5.23 | 4.98 | 0.35 | -0.21 | -0.08 | 1.670 | 1.558 | 175.31 | 30.2 |
| 11.2 | -0.31 | 0.02 | 0.07 | -0.30 | -0.21 | 0.03 | 5.06 | 5.05 | 4.59 | 0.04 | -0.23 | 0.10 | 1.554 | 1.577 | 179.01 | 31.1 |
| 11.3 | -0.59 | -0.04 | 0.02 | -0.08 | -0.05 | 0.07 | 4.60 | 4.99 | 4.54 | -0.24 | -0.13 | 0.12 | 1.502 | 1.568 | 179.58 | 31.2 |
| 11.4 | -0.42 | -0.34 | -0.41 | 0.06 | -0.05 | 0.11 | 4.39 | 4.89 | 4.53 | -0.06 | -0.12 | 0.22 | 1.455 | 1.583 | 182.89 | 31.8 |
| 11.5 | -0.49 | -0.31 | -0.36 | -0.04 | -0.07 | -0.05 | 4.34 | 4.63 | 4.17 | -0.06 | -0.13 | 0.15 | 1.416 | 1.546 | 180.22 | 31.2 |
| 11.6 | -0.75 | -0.64 | -0.51 | -0.06 | -0.10 | -0.13 | 4.01 | 4.46 | 4.04 | -0.10 | -0.22 | 0.22 | 1.338 | 1.557 | 183.07 | 32.2 |
| 11.7 | -0.85 | -1.12 | -0.67 | 0.06 | 0.05 | -0.26 | 3.92 | 4.18 | 3.71 | -0.06 | -0.27 | 0.18 | 1.255 | 1.568 | 185.89 | 33.3 |
| 11.8 | -0.88 | -0.96 | -0.55 | 0.03 | 0.25 | -0.18 | 3.62 | 3.81 | 3.71 | -0.13 | -0.25 | -0.08 | 1.225 | 1.515 | 181.22 | 32.3 |
| 11.9 | -0.75 | -0.90 | -0.48 | 0.09 | 0.09 | -0.10 | 3.59 | 3.79 | 3.61 | 0.03 | 0.07 | 0.04 | 1.229 | 1.491 | 179.81 | 31.7 |
| 12.0 | -0.80 | -0.86 | -0.67 | 0.00 | 0.03 | -0.11 | 3.45 | 3.49 | 3.55 | 0.13 | -0.08 | -0.04 | 1.184 | 1.477 | 179.59 | 31.9 |
| 12.1 | -0.68 | -0.64 | -0.58 | 0.03 | 0.04 | 0.02 | 3.24 | 3.47 | 3.51 | -0.09 | -0.17 | 0.01 | 1.190 | 1.432 | 175.56 | 30.5 |
| 12.2 | -0.65 | -0.66 | -0.73 | 0.07 | 0.12 | 0.06 | 3.08 | 3.31 | 3.35 | 0.06 | -0.14 | 0.03 | 1.148 | 1.414 | 174.81 | 30.5 |
| 12.3 | -0.58 | -0.75 | -0.80 | 0.04 | 0.11 | 0.05 | 3.13 | 3.46 | 3.16 | -0.04 | -0.07 | 0.07 | 1.143 | 1.421 | 177.16 | 30.9 |
| 12.4 | -0.69 | -1.03 | -0.77 | 0.01 | 0.14 | -0.10 | 3.26 | 3.37 | 3.04 | 0.08 | -0.07 | 0.20 | 1.117 | 1.442 | 181.21 | 31.8 |
| 12.5 | -0.79 | -0.92 | -0.74 | 0.07 | 0.18 | -0.18 | 3.08 | 2.95 | 2.89 | -0.01 | -0.07 | 0.04 | 1.065 | 1.396 | 176.88 | 31.4 |
| 12.6 | -0.79 | -1.03 | -0.72 | 0.04 | 0.13 | -0.05 | 2.95 | 2.87 | 2.82 | 0.01 | -0.02 | 0.03 | 1.038 | 1.387 | 177.13 | 31.7 |
| 12.7 | -0.83 | -1.00 | -0.72 | 0.02 | 0.15 | -0.09 | 2.89 | 2.63 | 2.78 | 0.04 | 0.00 | 0.06 | 1.010 | 1.368 | 176.15 | 31.7 |
| 12.8 | -0.80 | -0.90 | -0.71 | 0.04 | 0.14 | -0.11 | 2.76 | 2.58 | 2.80 | -0.03 | 0.03 | 0.05 | 1.007 | 1.349 | 175.01 | 31.2 |
| 12.9 | -0.82 | -0.78 | -0.82 | 0.06 | 0.09 | -0.04 | 2.78 | 2.52 | 2.64 | 0.05 | 0.00 | 0.11 | 0.991 | 1.337 | 174.79 | 31.1 |
| 13.0 | -0.97 | -0.90 | -0.81 | 0.02 | 0.11 | -0.18 | 2.63 | 2.41 | 2.47 | 0.02 | -0.01 | 0.05 | 0.940 | 1.333 | 175.64 | 32.1 |
| 13.5 | -0.88 | -0.80 | -0.86 | -0.02 | 0.03 | -0.14 | 2.21 | 2.25 | 2.20 | 0.07 | 0.05 | 0.01 | 0.874 | 1.269 | 173.66 | 31.8 |
| 14.0 | -0.88 | -0.80 | -0.82 | -0.03 | -0.02 | -0.13 | 1.74 | 1.77 | 1.73 | 0.09 | 0.02 | -0.07 | 0.743 | 1.177 | 166.95 | 32.9 |
| 14.5 | -0.79 | -0.66 | -0.58 | -0.01 | 0.07 | -0.05 | 1.44 | 1.49 | 1.42 | 0.03 | 0.01 | -0.06 | 0.680 | 1.066 | 156.74 | 31.4 |
| 15.0 | -0.56 | -0.48 | -0.51 | -0.05 | 0.01 | -0.02 | 1.20 | 1.30 | 1.27 | -0.05 | 0.01 | -0.05 | 0.649 | 0.968 | 147.16 | 29.1 |
| 15.5 | -0.37 | -0.45 | -0.35 | -0.02 | 0.02 | -0.03 | 1.13 | 1.10 | 1.12 | -0.01 | 0.00 | -0.04 | 0.629 | 0.887 | 139.28 | 26.9 |
| 16.0 | -0.31 | -0.29 | -0.24 | -0.04 | 0.03 | -0.02 | 1.00 | 1.04 | 1.02 | -0.01 | 0.00 | -0.06 | 0.624 | 0.818 | 132.71 | 24.6 |
| 16.5 | -0.13 | -0.16 | -0.16 | -0.02 | 0.05 | 0.03 | 0.91 | 1.09 | 0.97 | -0.03 | 0.06 | -0.10 | 0.653 | 0.758 | 126.79 | 21.1 |
| 17.0 | -0.10 | -0.16 | -0.14 | 0.01 | 0.01 | 0.05 | 0.91 | 0.93 | 0.93 | -0.02 | 0.03 | -0.01 | 0.634 | 0.729 | 125.67 | 20.8 |
| 17.5 | -0.17 | -0.18 | -0.18 | -0.01 | 0.01 | 0.02 | 0.82 | 0.82 | 0.82 | -0.02 | 0.01 | 0.01 | 0.575 | 0.712 | 126.24 | 23.0 |
| 18.0 | -0.06 | -0.09 | -0.08 | 0.03 | 0.02 | 0.01 | 0.69 | 0.76 | 0.73 | -0.02 | 0.02 | -0.02 | 0.571 | 0.634 | 115.65 | 20.4 |
| 18.5 | -0.03 | -0.09 | -0.01 | 0.01 | 0.00 | 0.02 | 0.68 | 0.68 | 0.66 | -0.02 | 0.00 | 0.01 | 0.563 | 0.598 | 112.06 | 19.6 |
| 19.0 | 0.05 | -0.04 | 0.05 | 0.01 | 0.02 | -0.01 | 0.64 | 0.62 | 0.63 | 0.00 | 0.04 | 0.02 | 0.569 | 0.555 | 106.80 | 17.9 |
| 19.5 | 0.01 | 0.02 | 0.02 | 0.01 | 0.00 | -0.01 | 0.61 | 0.56 | 0.61 | 0.00 | 0.04 | 0.02 | 0.552 | 0.537 | 106.17 | 18.2 |
| 20.0 | 0.08 | 0.06 | 0.09 | 0.01 | 0.00 | 0.00 | 0.52 | 0.48 | 0.53 | 0.01 | 0.03 | 0.01 | 0.544 | 0.468 | 94.80 | 16.4 |
| 20.5 | 0.08 | 0.10 | 0.11 | -0.01 | -0.02 | -0.01 | 0.49 | 0.49 | 0.48 | 0.01 | 0.03 | -0.02 | 0.545 | 0.446 | 92.62 | 15.7 |
| 21.0 | 0.13 | 0.14 | 0.16 | 0.01 | -0.02 | -0.01 | 0.44 | 0.42 | 0.44 | 0.01 | 0.00 | -0.02 | 0.548 | 0.396 | 84.28 | 14.2 |
| 21.5 | 0.18 | 0.18 | 0.15 | 0.00 | 0.00 | 0.00 | 0.41 | 0.37 | 0.41 | 0.00 | 0.01 | -0.02 | 0.550 | 0.365 | 79.45 | 13.2 |
| 22.0 | 0.19 | 0.21 | 0.21 | 0.00 | -0.01 | 0.00 | 0.34 | 0.36 | 0.36 | 0.00 | 0.00 | -0.02 | 0.554 | 0.320 | 71.26 | 12.0 |
| 22.5 | 0.24 | 0.23 | 0.21 | -0.01 | 0.00 | 0.00 | 0.31 | 0.33 | 0.34 | 0.01 | 0.01 | 0.00 | 0.558 | 0.295 | 67.32 | 11.3 |
| 23.0 | 0.28 | 0.28 | 0.24 | 0.01 | 0.00 | -0.01 | 0.29 | 0.30 | 0.30 | 0.00 | 0.00 | -0.01 | 0.576 | 0.255 | 59.47 | 9.6 |
| 23.5 | 0.30 | 0.30 | 0.30 | -0.01 | 0.00 | 0.01 | 0.28 | 0.28 | 0.28 | 0.02 | 0.01 | -0.01 | 0.597 | 0.234 | 55.77 | 8.3 |
| 24.0 | 0.33 | 0.32 | 0.32 | 0.00 | 0.00 | 0.00 | 0.25 | 0.24 | 0.26 | 0.00 | 0.00 | 0.00 | 0.604 | 0.209 | 50.78 | 7.7 |
| 24.5 | 0.36 | 0.36 | 0.34 | 0.00 | 0.00 | 0.01 | 0.23 | 0.24 | 0.24 | 0.00 | 0.00 | 0.00 | 0.623 | 0.190 | 47.08 | 6.7 |
| 25.0 | 0.37 | 0.36 | 0.36 | 0.00 | 0.00 | 0.01 | 0.21 | 0.21 | 0.20 | 0.00 | 0.00 | 0.00 | 0.625 | 0.166 | 42.09 | 6.3 |

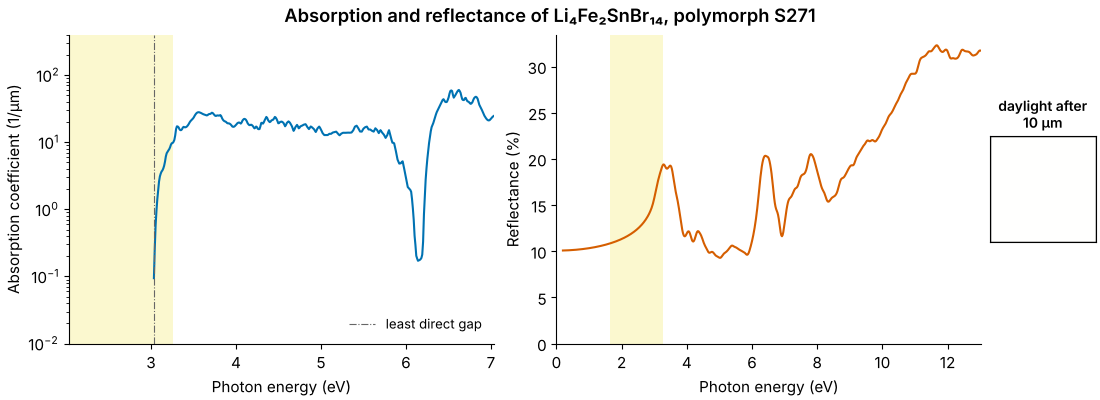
The absorption coefficient of the mean permittivity (left), and the reflectance face on as a mean over polarisations, smoothed by 0.05 eV (middle), moved up by 0.74 eV to HSE06's gap. Yellow marks the visible range. The square is the colour of daylight after 10 µm of the crystal, with no loss to reflection.

Daylight that has passed 10 µm of the crystal has the CIELAB coordinates L* 100, a* 0, b* 1, which is colourless. With no shift it has L* 84, a* 26, b* 141, which is yellow. Daylight and the eye are the CIE's standards, D65 and the observer of 1931. Excitons, which are left out, absorb below the gap, and so could colour it.

These are the most prominent peaks of the mean ε₂ between bands below 13 eV, after smoothing by 0.1 eV. The shares are those of the transitions within 0.25 eV of each, by the shells on which they start and end.

| Energy (eV) | ε₂ | Largest shares |
| --- | --- | --- |
| 3.58 | 2.99 | Br p → Fe d 67% and Br p → Br p 20% |
| 6.56 | 3.17 | Br p → Fe d 47%, Br p → Br p 19% and Sn p → Fe d 8% |
| 7.86 | 3.82 | Br p → Sn p 39%, Br p → Br p 24% and Br p → Br s 12% |
| 10.68 | 5.35 | Br p → Br d 32% and Br p → Br p 26% |

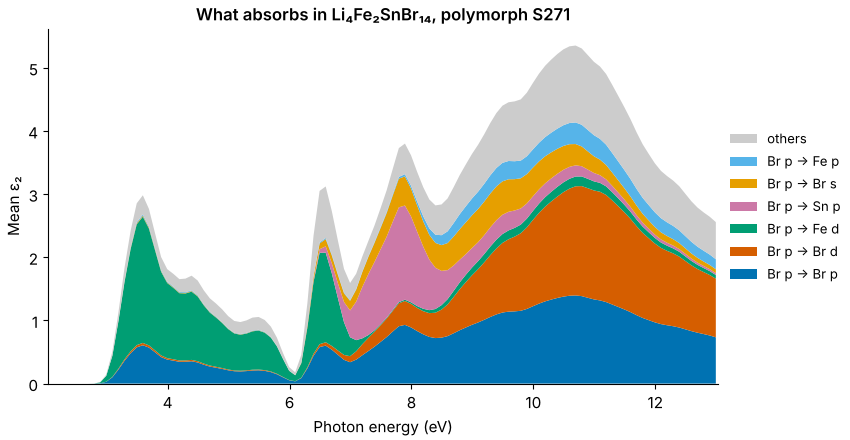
The mean ε₂, moved up by 0.74 eV to HSE06's gap, smoothed by 0.1 eV and split by the shells on which its transitions start and end. The shares are those at the coarser mesh's points, by the states' weights in the atoms' spheres.

#### Energy loss and films

A fast electron loses energy in proportion to −Im(1/ε), which peaks at a plasmon, where ε₁ passes through zero. A peak at which ε₁ stays far from zero comes from transitions between bands, and the main plasmon can lie above the range shown. Local fields, which are left out, move such peaks, and transitions above 30 eV count here only by their static part.

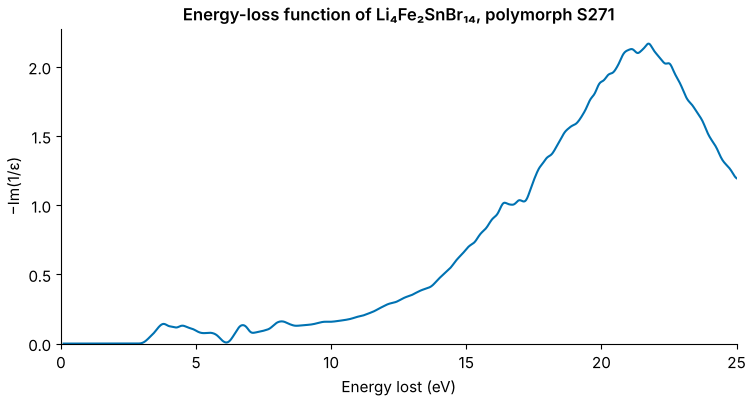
The loss function of the mean permittivity, as fast electrons would see it at small angles, moved up by 0.74 eV to HSE06's gap, smoothed by 0.1 eV.

| Peak (eV) | −Im(1/ε) | ε₁ there | ε₂ there |
| --- | --- | --- | --- |
| 21.74 | 2.17 | 0.17 | 0.37 |

A free-standing film of thickness d passes the share |(1 − r²) e^(iδ) / (1 − r² e^(2iδ))|² of the light, with r = (√ε − 1)/(√ε + 1) and δ = 2π √ε d/λ. The table gives it in %, for the mean permittivity.

| Wavelength (nm) | 50 nm | 200 nm | 1000 nm |
| --- | --- | --- | --- |
| 193 | 8.3 | 0.0 | 0.0 |
| 248 | 40.3 | 3.9 | 0.0 |
| 355 | 22.4 | 0.8 | 0.0 |
| 405 | 51.1 | 47.8 | 33.1 |
| 486 | 61.3 | 72.9 | 65.7 |
| 589 | 68.6 | 66.5 | 92.8 |
| 656 | 72.5 | 81.1 | 94.2 |
| 1064 | 86.6 | 77.8 | 72.4 |
| 1550 | 93.1 | 66.3 | 66.3 |
| 2500 | 97.2 | 74.5 | 67.1 |

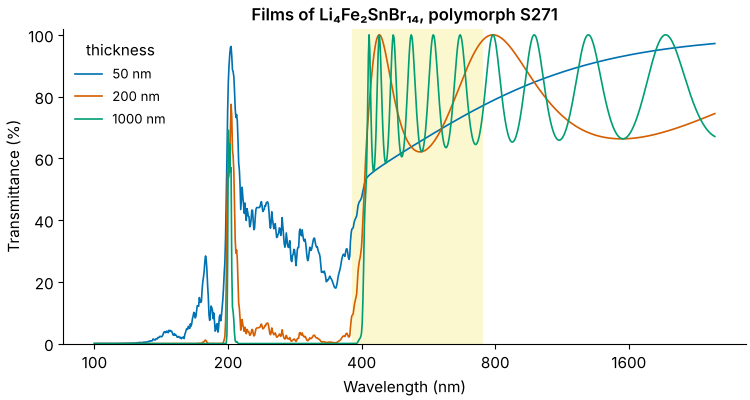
The transmittance of free-standing films of fine grains, with their interference fringes, moved up by 0.74 eV to HSE06's gap. Yellow marks the visible range.

#### Refractive index

Under the gap the principal indices are the roots of the tensor's eigenvalues, and the birefringence is the greatest less the least. The lattice's part, which lowers the index in the infrared, is left out.

| Wavelength (nm) | Least | Middle | Greatest | Mean | Birefringence |
| --- | --- | --- | --- | --- | --- |
| 486 | 2.032 | 2.108 | 2.166 | 2.102 | 0.134 |
| 589 | 1.969 | 2.033 | 2.077 | 2.026 | 0.109 |
| 656 | 1.949 | 2.009 | 2.050 | 2.003 | 0.101 |
| 1064 | 1.907 | 1.960 | 1.994 | 1.954 | 0.087 |
| 1550 | 1.896 | 1.946 | 1.979 | 1.941 | 0.083 |
| 2500 | 1.890 | 1.939 | 1.971 | 1.934 | 0.081 |
| 5000 | 1.887 | 1.936 | 1.968 | 1.930 | 0.081 |

The Abbe number is (n₅₈₉ − 1)/(n₄₈₆ − n₆₅₆) = 1.0263/0.09901 = 10. Infrared phonons and excitons, which are missing, would both lower it.

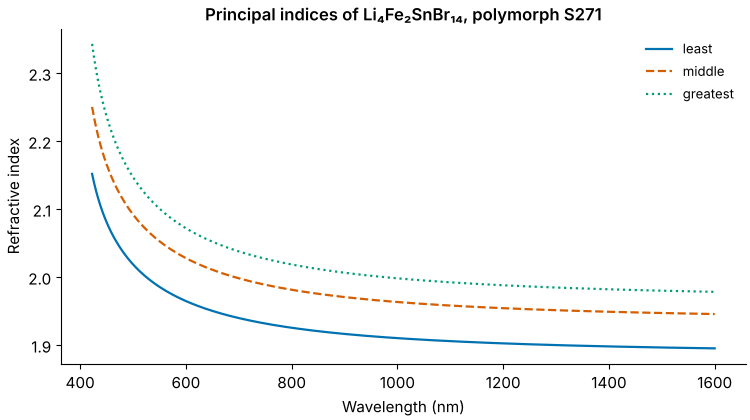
The three principal refractive indices where the crystal doesn't absorb by direct transitions, moved up by 0.74 eV to HSE06's gap. The lattice's part is left out.

Up to 2.28 eV the mean permittivity fits Sellmeier's form n² = 2.6626 + 1.0617 λ²/(λ² − 0.09214), with λ in µm, and misses by 4.4e-04 as a root mean square. From it come the group index, n − λ dn/dλ, and the dispersion of the group velocity, λ³/(2πc²) d²n/dλ². The lattice's part, which turns the dispersion negative in the infrared, is left out.

| Wavelength (nm) | Index | Group index | Dispersion (fs²/mm) |
| --- | --- | --- | --- |
| 589 | 2.027 | 2.285 | 1162 |
| 656 | 2.003 | 2.187 | 853 |
| 1064 | 1.954 | 2.006 | 329 |
| 1550 | 1.941 | 1.963 | 196 |
| 2500 | 1.934 | 1.942 | 113 |

#### As a solar absorber

A film of thickness d with a mirror behind it absorbs the share 1 − exp(−2αd) of each energy in the standard spectrum AM1.5G (ASTM G173, 1000 W/m²), which gives its short-circuit current J. Its dark current is taken as the emission of a perfect absorber with its gap of 3.0256 eV, without spin–orbit coupling, at 300 K: J₀ = 2πq (kT)³ (x² + 2x + 2) exp(−x)/(h³c²) = 5.67e-45 mA/cm², with q the electron's charge and x the gap over kT. So a weak edge lowers the current, and isn't allowed to raise the open-circuit voltage, V = kT ln(J/J₀ + 1)/q. The efficiency is the greatest power on the diode's curve, J × V × the fill factor, over the sunlight's. All the sunlight above the gap would give 1.7 mA/cm² and 4.3%, which is Shockley and Queisser's limit. Defects, reflection and transport are left out.

| Thickness (nm) | J (mA/cm²) | Share of the light above the gap (%) | V (V) | Fill factor | Efficiency (%) |
| --- | --- | --- | --- | --- | --- |
| 50 | 1.01 | 59 | 2.634 | 0.945 | 2.5 |
| 100 | 1.25 | 73 | 2.640 | 0.945 | 3.1 |
| 200 | 1.41 | 82 | 2.643 | 0.945 | 3.5 |
| 500 | 1.54 | 90 | 2.645 | 0.945 | 3.9 |
| 1000 | 1.60 | 93 | 2.646 | 0.945 | 4.0 |
| 2000 | 1.64 | 95 | 2.647 | 0.945 | 4.1 |
| 5000 | 1.66 | 97 | 2.647 | 0.945 | 4.2 |

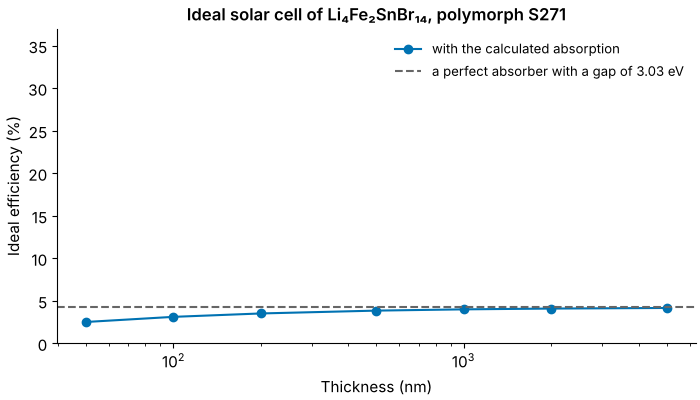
An ideal solar cell's efficiency against the film's thickness, with two passes of the light and a perfect absorber's dark current.

#### Error bars

Each value was found again from the coarser mesh's spectrum, and with the gap raised by its own error bar. Its error bar is the root of the sum of the two changes' squares. That covers the sampling of the Brillouin zone alone, and not along a₁, where both meshes have the same count. The last column has each value with r²SCAN+rVV10+U's own gap, and so shows how much it hangs on the functional. Neither covers excitons, local fields or the lattice's motion.

|  | Finer mesh | Coarser mesh | Gap raised by its error bar | ± | With no shift |
| --- | --- | --- | --- | --- | --- |
| Mean electronic permittivity after the shift | 3.724 | 3.729 | 3.684 | 0.040 | 4.043 |
| Least principal permittivity | 3.558 | 3.563 | 3.523 | 0.035 | 3.840 |
| Greatest principal permittivity | 3.868 | 3.874 | 3.824 | 0.044 | 4.221 |
| Mean index at 589 nm | 2.0263 | 2.0281 | 2.0082 | 0.0182 | 2.2348 |
| Birefringence at 589 nm without local fields | 0.1086 | 0.1087 | 0.1041 | 0.0045 | 0.1736 |
| Abbe number | 10.4 | 10.3 | 11.6 | 1.3 | – |
| Energy at which absorption first reaches 1 per µm (eV) | 3.065 | 3.069 | 3.172 | 0.106 | 2.330 |
| Absorption 0.5 eV above the least direct gap (1/µm) | 26.97 | 29.68 | 27.82 | 2.84 | 21.10 |
| Absorption 1 eV above the least direct gap (1/µm) | 19.64 | 17.74 | 20.21 | 1.98 | 15.82 |
| Ideal solar efficiency of a 500 nm film (%) | 3.85 | 3.82 | 2.97 | 0.88 | 15.58 |
| Ideal solar efficiency of a 2 µm film (%) | 4.09 | 4.07 | 3.11 | 0.99 | 16.26 |
| Solar limit of a perfect absorber with the same gap (%) | 4.31 | 4.31 | 3.21 | 1.10 | 16.85 |
| Reflectance at 589 nm (%) | 11.50 | 11.53 | 11.23 | 0.27 | 14.57 |

The error bar of HSE06's gaps is the 0.1078 eV between its two meshes, and covers the mesh alone.

#### Limits

The shift rests on HSE06. Another hybrid can give another gap, which the error bars don't cover.

Local fields differ between the axes, so they can change the birefringence by far more than its error bar here. A self-consistent response to a field includes them, and this spectrum doesn't.

Transitions within an open shell (d–d or f–f), which are weak but can set a crystal's colour, aren't described by independent electrons. Nor are the multiplets and the pull of a hole left in such a shell, so an edge that starts on one is rough.



Further known sources of error: the limited number of empty bands.

## Carrier masses of Li4Fe2SnBr14 (S271)

The bands are VASP's, in r²SCAN, with a Hubbard U where the polymorph has one.

The values are those of state S271, which stands for the polymorph.

### The bands

The cell, in Å, is the one relaxed in r²SCAN+rVV10, with 21 atoms. Tensors below are in its Cartesian frame, directions in square brackets are the nearest short multiples of its vectors, within 8°, and k-points are fractions of its reciprocal vectors.

```
    6.7262     0.0087    -0.0086
   -0.0756     7.1552     0.0102
   -3.0612    -3.5991    12.2977
```

The density was found in r²SCAN+U without spin–orbit coupling, in VASP, with plane waves to 500 eV on a 4×4×2 mesh. rVV10, which serves the forces, is left out. U − J is 2.2 eV on Fe d, as fixed by matching HSE06's moment in this compound. The moments were started opposed, as in the lowest of the calculated orders that fit this cell, and the cell ended with 0.0 μB. That state is kept at every temperature.

VASP printed these iterations, with the energy, its change and the residuals:

```
       N       E                     dE             d eps       ncg     rms          rms(c)
DAV:   1     0.126340638250E+04    0.12634E+04   -0.71435E+04 16365   0.364E+03
DAV:   2    -0.136522065665E+03   -0.13999E+04   -0.13308E+04 15660   0.957E+02
DAV:   3    -0.324948982950E+03   -0.18843E+03   -0.18685E+03 16800   0.199E+02
DAV:   4    -0.330513420874E+03   -0.55644E+01   -0.55270E+01 13635   0.298E+01
DAV:   5    -0.330822417940E+03   -0.30900E+00   -0.30808E+00 14475   0.110E+01
DAV:   6    -0.330840068981E+03   -0.17651E-01   -0.17599E-01 11520   0.201E+00    0.384E+01
DAV:   7    -0.278676676480E+03    0.52163E+02   -0.77905E+01 15600   0.164E+02    0.176E+01
DAV:   8    -0.279928442923E+03   -0.12518E+01   -0.77781E+00 15600   0.302E+01    0.155E+01
DAV:   9    -0.279424233816E+03    0.50421E+00   -0.24512E+00 15150   0.297E+01    0.866E+00
DAV:  10    -0.279468706637E+03   -0.44473E-01   -0.58981E-01 14895   0.723E+00    0.624E+00
DAV:  11    -0.279476468745E+03   -0.77621E-02   -0.44436E-01 14460   0.143E+01    0.209E+00
DAV:  12    -0.279495242887E+03   -0.18774E-01   -0.49588E-02 15600   0.391E+00    0.136E+00
DAV:  13    -0.279496163772E+03   -0.92089E-03   -0.63583E-03 15660   0.163E+00    0.102E+00
DAV:  14    -0.279497577681E+03   -0.14139E-02   -0.74883E-03 14655   0.108E+00    0.290E-01
DAV:  15    -0.279498112055E+03   -0.53437E-03   -0.17464E-03 14520   0.549E-01    0.112E-01
DAV:  16    -0.279498179362E+03   -0.67307E-04   -0.15575E-04  9465   0.119E-01    0.570E-02
DAV:  17    -0.279498209685E+03   -0.30322E-04   -0.18365E-04  9660   0.355E-01    0.370E-02
DAV:  18    -0.279498244908E+03   -0.35223E-04   -0.19964E-04  8850   0.142E-01    0.174E-02
DAV:  19    -0.279498238389E+03    0.65189E-05   -0.17652E-05  5730   0.732E-02    0.879E-03
DAV:  20    -0.279498224238E+03    0.14151E-04   -0.20695E-05  6060   0.696E-02    0.747E-03
DAV:  21    -0.279498227392E+03   -0.31545E-05   -0.13354E-05  5625   0.746E-02
   1 F= -.27949823E+03 E0= -.27949823E+03  d E =-.247680E-51  mag=    -0.0000
```

Transport needs the bands' slopes within a few kT of each edge, which a uniform mesh smooths over where a valley is narrow. So the levels were found on a 6×6×4 mesh. No band bends sharply enough near an edge to need a finer spacing there. The mesh has 76 distinct k-points. 38 valence and 12 conduction levels come within 1.2 eV of the edges, and BoltzTraP2 fitted each by a Fourier series that reaches 91 Å in real space.

These are the levels in eV that VASP returned at those k-points, beginning with the nearest to either edge. V1 is the highest valence level and C1 the lowest conduction level.

| k | V3 | V2 | V1 | C1 | C2 | C3 |
| --- | --- | --- | --- | --- | --- | --- |
| (0, 0, 0.5) | −0.7298 | −0.5550 | −0.5550 | 1.7652 | 1.7652 | 1.8010 |
| (0, 0, 0) | −0.6552 | −0.5656 | −0.5656 | 1.7317 | 1.7317 | 1.7846 |
| (0.167, 0, 0) | −0.6819 | −0.6053 | −0.6053 | 1.7351 | 1.7351 | 1.7890 |
| (0, 0, 0.25) | −0.7179 | −0.5599 | −0.5599 | 1.7467 | 1.7467 | 1.7845 |
| (0, 0.167, 0) | −0.6829 | −0.5726 | −0.5726 | 1.7367 | 1.7367 | 1.7881 |
| (0, 0.167, 0.5) | −0.7639 | −0.5632 | −0.5632 | 1.7695 | 1.7695 | 1.7961 |
| (0.167, 0.167, 0) | −0.7086 | −0.6172 | −0.6172 | 1.7403 | 1.7403 | 1.7876 |
| (0, 0.167, 0.25) | −0.7422 | −0.5643 | −0.5643 | 1.7540 | 1.7540 | 1.7864 |
| (0.167, −0.167, 0) | −0.7015 | −0.5917 | −0.5917 | 1.7412 | 1.7412 | 1.7970 |
| (0.333, 0, 0) | −0.7172 | −0.6054 | −0.6054 | 1.7432 | 1.7432 | 1.8024 |
| (0.333, −0.167, 0) | −0.7256 | −0.6329 | −0.6329 | 1.7448 | 1.7448 | 1.8153 |
| (0.333, −0.333, 0.25) | −0.7650 | −0.6694 | −0.6694 | 1.7455 | 1.7455 | 1.8106 |
| (0.5, 0.333, −0.25) | −0.7941 | −0.6731 | −0.6731 | 1.7458 | 1.7458 | 1.8006 |
| (0.5, 0.167, −0.25) | −0.7695 | −0.6185 | −0.6185 | 1.7459 | 1.7459 | 1.8002 |
| (0.5, 0.5, 0.5) | −0.8209 | −0.6952 | −0.6952 | 1.7462 | 1.7462 | 1.8012 |
| (0.5, 0, 0) | −0.7378 | −0.5904 | −0.5904 | 1.7471 | 1.7471 | 1.7996 |
| (0.167, −0.333, 0.25) | −0.7190 | −0.6116 | −0.6116 | 1.7481 | 1.7481 | 1.8000 |
| (0, 0.167, −0.25) | −0.7100 | −0.5722 | −0.5722 | 1.7490 | 1.7490 | 1.7919 |
| (0, 0.333, −0.25) | −0.7098 | −0.5895 | −0.5895 | 1.7492 | 1.7492 | 1.7946 |
| (0.333, 0.167, −0.25) | −0.7460 | −0.6059 | −0.6059 | 1.7492 | 1.7492 | 1.7938 |
| (0.167, 0.5, 0.25) | −0.7560 | −0.6252 | −0.6252 | 1.7493 | 1.7493 | 1.7945 |
| (0, 0.5, 0.5) | −0.7139 | −0.5943 | −0.5943 | 1.7494 | 1.7494 | 1.7920 |
| (0.167, −0.333, 0) | −0.7545 | −0.6069 | −0.6069 | 1.7497 | 1.7497 | 1.8020 |
| (0, 0.333, 0) | −0.7569 | −0.5830 | −0.5830 | 1.7498 | 1.7498 | 1.7921 |
| (0.167, 0.167, −0.25) | −0.7400 | −0.6063 | −0.6063 | 1.7499 | 1.7499 | 1.7898 |
| (0.167, 0, 0.25) | −0.7341 | −0.5977 | −0.5977 | 1.7502 | 1.7502 | 1.7882 |
| (0.333, −0.167, 0.25) | −0.7638 | −0.6328 | −0.6328 | 1.7504 | 1.7504 | 1.8109 |
| (0.5, 0.167, 0) | −0.7577 | −0.6222 | −0.6222 | 1.7507 | 1.7507 | 1.8012 |
| (0.167, −0.167, 0.25) | −0.7313 | −0.5902 | −0.5902 | 1.7511 | 1.7511 | 1.7971 |
| (0.333, 0.167, 0) | −0.7381 | −0.6133 | −0.6133 | 1.7520 | 1.7520 | 1.7949 |
| (0, 0.5, 0.25) | −0.7644 | −0.5895 | −0.5895 | 1.7522 | 1.7522 | 1.7900 |
| (0.167, 0, −0.25) | −0.7067 | −0.6023 | −0.6023 | 1.7526 | 1.7526 | 1.7902 |
| (0.167, 0.5, 0.5) | −0.7517 | −0.6289 | −0.6289 | 1.7535 | 1.7535 | 1.7890 |
| (0.333, 0.5, 0.5) | −0.7961 | −0.6812 | −0.6812 | 1.7537 | 1.7537 | 1.7932 |
| (0.333, 0.5, 0.25) | −0.7887 | −0.6871 | −0.6871 | 1.7543 | 1.7543 | 1.8000 |
| (0, 0.333, 0.25) | −0.7931 | −0.5778 | −0.5778 | 1.7664 | 1.7664 | 1.7858 |
| (0.5, 0.333, 0.5) | −0.8225 | −0.6704 | −0.6704 | 1.7545 | 1.7545 | 1.7975 |
| (0.333, −0.333, 0) | −0.7544 | −0.6688 | −0.6688 | 1.7548 | 1.7548 | 1.8152 |
| (0.333, 0, −0.25) | −0.7328 | −0.6078 | −0.6078 | 1.7553 | 1.7553 | 1.8049 |
| (0.167, 0.333, −0.25) | −0.7503 | −0.6258 | −0.6258 | 1.7554 | 1.7554 | 1.7870 |
| (0, 0.5, 0) | −0.8037 | −0.5880 | −0.5880 | 1.7559 | 1.7559 | 1.7885 |
| (0.333, 0.333, −0.25) | −0.7716 | −0.6482 | −0.6482 | 1.7578 | 1.7578 | 1.7885 |
| (0.5, 0, 0.25) | −0.7590 | −0.5934 | −0.5934 | 1.7578 | 1.7578 | 1.8011 |
| (0, 0.333, 0.5) | −0.7464 | −0.5818 | −0.5818 | 1.7635 | 1.7635 | 1.7903 |
| (0.333, 0, 0.25) | −0.7419 | −0.6082 | −0.6082 | 1.7585 | 1.7585 | 1.8015 |
| (0.167, 0.5, 0) | −0.8021 | −0.6253 | −0.6253 | 1.7590 | 1.7590 | 1.7918 |
| (0.167, 0.167, 0.25) | −0.7430 | −0.6149 | −0.6149 | 1.7598 | 1.7598 | 1.7864 |
| (0.167, 0.333, 0) | −0.7614 | −0.6287 | −0.6287 | 1.7602 | 1.7602 | 1.7857 |
| (0.167, −0.167, −0.25) | −0.7545 | −0.5913 | −0.5913 | 1.7614 | 1.7614 | 1.7973 |
| (0.333, 0.333, 0.5) | −0.7902 | −0.6497 | −0.6497 | 1.7623 | 1.7623 | 1.7864 |
| (0.5, 0.5, 0.25) | −0.8298 | −0.7017 | −0.7017 | 1.7636 | 1.7636 | 1.8030 |
| (0.167, 0.333, 0.5) | −0.7712 | −0.6209 | −0.6209 | 1.7640 | 1.7640 | 1.7873 |
| (0.167, −0.167, 0.5) | −0.7879 | −0.5878 | −0.5878 | 1.7756 | 1.7756 | 1.8009 |
| (0.333, −0.333, 0.5) | −0.8189 | −0.6672 | −0.6672 | 1.7657 | 1.7657 | 1.8016 |
| (0.333, −0.167, −0.25) | −0.7605 | −0.6365 | −0.6365 | 1.7657 | 1.7657 | 1.8134 |
| (0.167, 0.5, −0.25) | −0.7889 | −0.6263 | −0.6263 | 1.7658 | 1.7658 | 1.7840 |
| (0.5, 0.167, 0.5) | −0.8091 | −0.6185 | −0.6185 | 1.7662 | 1.7662 | 1.8005 |
| (0.5, 0.333, 0) | −0.7972 | −0.6759 | −0.6759 | 1.7669 | 1.7669 | 1.8065 |
| (0.167, −0.333, 0.5) | −0.7745 | −0.6082 | −0.6082 | 1.7693 | 1.7693 | 1.7926 |
| (0.167, 0.333, 0.25) | −0.7790 | −0.6236 | −0.6236 | 1.7695 | 1.7695 | 1.7848 |
| (0.5, 0, 0.5) | −0.7877 | −0.5960 | −0.5960 | 1.7695 | 1.7695 | 1.8023 |
| (0.5, 0.167, 0.25) | −0.7879 | −0.6219 | −0.6219 | 1.7697 | 1.7697 | 1.8026 |
| (0.333, 0.5, 0) | −0.8007 | −0.6817 | −0.6817 | 1.7698 | 1.7698 | 1.8018 |
| (0.167, −0.333, −0.25) | −0.8138 | −0.6054 | −0.6054 | 1.7711 | 1.7711 | 1.7971 |
| (0.167, 0, 0.5) | −0.7385 | −0.5946 | −0.5946 | 1.7734 | 1.7734 | 1.7972 |
| (0.333, 0.167, 0.25) | −0.7701 | −0.6157 | −0.6157 | 1.7713 | 1.7713 | 1.7982 |
| (0.333, 0.333, 0) | −0.7842 | −0.6515 | −0.6515 | 1.7731 | 1.7731 | 1.7949 |
| (0.333, 0.167, 0.5) | −0.7784 | −0.6093 | −0.6093 | 1.7742 | 1.7742 | 1.7948 |
| (0.333, −0.167, 0.5) | −0.7990 | −0.6349 | −0.6349 | 1.7758 | 1.7758 | 1.8057 |
| (0.167, 0.167, 0.5) | −0.7529 | −0.6068 | −0.6068 | 1.7760 | 1.7760 | 1.7903 |
| (0.333, 0, 0.5) | −0.7568 | −0.6089 | −0.6089 | 1.7761 | 1.7761 | 1.8032 |
| (0.333, 0.333, 0.25) | −0.8065 | −0.6512 | −0.6512 | 1.7774 | 1.7774 | 1.7965 |
| (0.5, 0.5, 0) | −0.8394 | −0.7054 | −0.7054 | 1.7780 | 1.7780 | 1.8087 |
| (0.333, 0.5, −0.25) | −0.8153 | −0.6761 | −0.6761 | 1.7786 | 1.7786 | 1.7868 |
| (0.333, −0.333, −0.25) | −0.8086 | −0.6680 | −0.6680 | 1.7799 | 1.7799 | 1.8054 |
| (0.5, 0.333, 0.25) | −0.8351 | −0.6733 | −0.6733 | 1.7815 | 1.7815 | 1.8042 |

BoltzTraP2 returned −0.5550 eV for the valence band's top and 1.7317 eV for the conduction band's bottom. Their difference is a gap of 2.287 eV, against 1.619 eV in the run that relaxed the cell, which had rVV10 and other settings, and no Hubbard term. The gap is left as it is, with no hybrid's correction.

A series can swing between its points, so 36 further k-points beside the edges were calculated and kept out of the fit:

| k | V1 calculated | V1 fitted | C1 calculated | C1 fitted |
| --- | --- | --- | --- | --- |
| (0.005, −0.012, −0.011) | −0.5656 | −0.5656 | 1.7318 | 1.7318 |
| (−0.026, −0.009, 0.028) | −0.5679 | −0.5675 | 1.7320 | 1.7320 |
| (−0.016, 0.032, −0.071) | −0.5655 | −0.5660 | 1.7332 | 1.7332 |
| (−0.068, 0.059, 0.057) | −0.5708 | −0.5723 | 1.7348 | 1.7347 |
| (0.005, −0.012, 0.239) | −0.5605 | −0.5606 | 1.7455 | 1.7455 |
| (−0.026, −0.009, 0.278) | −0.5611 | −0.5612 | 1.7503 | 1.7504 |
| (−0.016, 0.032, 0.179) | −0.5617 | −0.5625 | 1.7402 | 1.7405 |
| (−0.068, 0.059, 0.307) | −0.5633 | −0.5646 | 1.7566 | 1.7564 |
| (0.005, −0.012, 0.489) | −0.5550 | −0.5551 | 1.7652 | 1.7652 |
| (−0.026, −0.009, −0.472) | −0.5566 | −0.5568 | 1.7651 | 1.7650 |
| (−0.016, 0.032, 0.429) | −0.5555 | −0.5556 | 1.7641 | 1.7637 |
| (−0.068, 0.059, −0.443) | −0.5607 | −0.5616 | 1.7657 | 1.7655 |
| (0.005, 0.155, −0.011) | −0.5731 | −0.5728 | 1.7359 | 1.7358 |
| (−0.026, 0.158, 0.028) | −0.5682 | −0.5690 | 1.7371 | 1.7372 |
| (−0.016, 0.199, −0.071) | −0.5746 | −0.5742 | 1.7392 | 1.7390 |
| (−0.068, 0.226, 0.057) | −0.5724 | −0.5721 | 1.7437 | 1.7445 |
| (0.005, 0.155, 0.239) | −0.5645 | −0.5647 | 1.7517 | 1.7517 |
| (−0.026, 0.158, 0.278) | −0.5610 | −0.5607 | 1.7570 | 1.7569 |
| (−0.016, 0.199, 0.179) | −0.5666 | −0.5665 | 1.7497 | 1.7504 |
| (−0.068, 0.226, 0.307) | −0.5676 | −0.5660 | 1.7665 | 1.7668 |
| (0.005, 0.155, 0.489) | −0.5626 | −0.5627 | 1.7692 | 1.7693 |
| (−0.026, 0.158, −0.472) | −0.5611 | −0.5607 | 1.7685 | 1.7686 |
| (−0.016, 0.199, 0.429) | −0.5637 | −0.5631 | 1.7715 | 1.7705 |
| (−0.068, 0.226, −0.443) | −0.5707 | −0.5692 | 1.7682 | 1.7681 |
| (0.171, −0.012, −0.011) | −0.6049 | −0.6055 | 1.7356 | 1.7356 |
| (0.14, −0.009, 0.028) | −0.5977 | −0.5974 | 1.7343 | 1.7343 |
| (0.15, 0.032, −0.071) | −0.6051 | −0.6032 | 1.7355 | 1.7357 |
| (0.099, 0.059, 0.057) | −0.5935 | −0.5892 | 1.7332 | 1.7333 |
| (0.171, 0.155, −0.011) | −0.6162 | −0.6167 | 1.7393 | 1.7392 |
| (0.14, 0.158, 0.028) | −0.6137 | −0.6109 | 1.7389 | 1.7389 |
| (0.15, 0.199, −0.071) | −0.6148 | −0.6144 | 1.7417 | 1.7415 |
| (0.099, 0.226, 0.057) | −0.6029 | −0.6028 | 1.7454 | 1.7458 |
| (0.171, −0.178, −0.011) | −0.5935 | −0.5934 | 1.7421 | 1.7423 |
| (0.14, −0.175, 0.028) | −0.5848 | −0.5844 | 1.7404 | 1.7404 |
| (0.15, −0.135, −0.071) | −0.5876 | −0.5881 | 1.7418 | 1.7420 |
| (0.099, −0.108, 0.057) | −0.5752 | −0.5767 | 1.7367 | 1.7363 |

Over all the bands, weighted by how near each level is to its edge, the root mean square miss is 1.9 meV. The series doesn't overshoot the calculated edges.

### Valleys and band edges

A valley is a minimum of a band's distance from the gap. Minima with a barrier of under 15 meV between them count as one valley, which is placed at a point of symmetry if it holds one, and its depth is that of its lowest point. These lie within 0.3 eV of their edge. Copies are those that symmetry makes, less any that are joined in that way, and more copies or bands hold more carriers at the same energy. Each band here holds one electron to a cell, since the two spins are counted apart.

| Carriers | k | Depth (eV) | Copies | Bands |
| --- | --- | --- | --- | --- |
| holes | (0, 0, 0.5) | 0.000 | 1 | 2 |
| holes | (0.5, 0, 0) | 0.035 | 1 | 2 |
| holes | (0, 0, 0) | 0.100 | 1 | 2 |
| holes | (0, 0, 0) | 0.174 | 1 | 2 |
| holes | (0, 0, 0) | 0.272 | 1 | 2 |
| holes | (0.5, 0.5, 0) | 0.296 | 1 | 2 |
| electrons | (0, 0, 0) | 0.000 | 1 | 2 |
| electrons | (0, 0, 0) | 0.050 | 1 | 2 |
| electrons | (0, 0, 0.5) | 0.077 | 1 | 2 |
| electrons | (0.5, 0.5, 0) | 0.120 | 1 | 2 |
| electrons | (0.5, 0.5, 0.5) | 0.173 | 1 | 2 |
| electrons | (0.5, 0.5, 0) | 0.231 | 1 | 2 |

The highest valence band is 0.15 eV wide among the calculated points, and the lowest conduction band 0.05 eV.

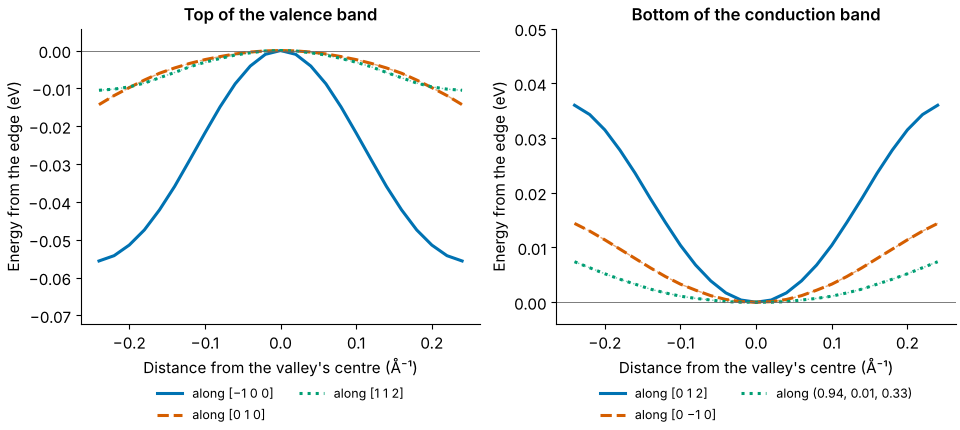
The interpolated bands of Li4Fe2SnBr14 (S271) near each edge, in r²SCAN+U, along the three principal axes of that side's conductivity. Thick lines are the band at the edge, and thin ones any of the next three that come into view. The two panels have their own scales.

The band at the holes' edge, in eV from that edge, through k = (0, 0, 0.5):

| Distance (Å⁻¹) | Along [−1 0 0] | Along [0 1 0] | Along [1 1 2] |
| --- | --- | --- | --- |
| −0.24 | −0.0556 | −0.0143 | −0.0105 |
| −0.22 | −0.0542 | −0.0119 | −0.0102 |
| −0.20 | −0.0514 | −0.0098 | −0.0096 |
| −0.18 | −0.0474 | −0.0078 | −0.0086 |
| −0.16 | −0.0421 | −0.0060 | −0.0072 |
| −0.14 | −0.0359 | −0.0046 | −0.0058 |
| −0.12 | −0.0289 | −0.0034 | −0.0043 |
| −0.10 | −0.0218 | −0.0024 | −0.0031 |
| −0.08 | −0.0149 | −0.0016 | −0.0021 |
| −0.06 | −0.0088 | −0.0009 | −0.0012 |
| −0.04 | −0.0041 | −0.0004 | −0.0006 |
| −0.02 | −0.0010 | −0.0001 | −0.0001 |
| 0.00 | 0.0000 | 0.0000 | 0.0000 |
| 0.02 | −0.0010 | −0.0001 | −0.0001 |
| 0.04 | −0.0041 | −0.0004 | −0.0006 |
| 0.06 | −0.0088 | −0.0009 | −0.0012 |
| 0.08 | −0.0149 | −0.0016 | −0.0021 |
| 0.10 | −0.0218 | −0.0024 | −0.0031 |
| 0.12 | −0.0289 | −0.0034 | −0.0043 |
| 0.14 | −0.0359 | −0.0046 | −0.0058 |
| 0.16 | −0.0421 | −0.0060 | −0.0072 |
| 0.18 | −0.0474 | −0.0078 | −0.0086 |
| 0.20 | −0.0514 | −0.0098 | −0.0096 |
| 0.22 | −0.0542 | −0.0119 | −0.0102 |
| 0.24 | −0.0556 | −0.0143 | −0.0105 |

Its rise is its mean move away from the gap at ±0.04 Å⁻¹, and a parabola has m/mₑ = 3.81 eV Å² × k² over that rise. These masses are the fitted series' at this one point, and the next section's average over all the warm carriers. A rise that is smaller than the fit's miss of 1.9 meV gives only a rough one.

| Along | Rise (meV) | Mass (mₑ) |
| --- | --- | --- |
| [−1 0 0] | 4.10 | 1.5 |
| [0 1 0] | 0.40 | 15 |
| [1 1 2] | 0.60 | 10 |

The band at the electrons' edge, in eV from that edge, through k = (0, 0, 0):

| Distance (Å⁻¹) | Along [0 1 2] | Along [0 −1 0] | Along (0.94, 0.01, 0.33) |
| --- | --- | --- | --- |
| −0.24 | 0.0360 | 0.0144 | 0.0074 |
| −0.22 | 0.0343 | 0.0130 | 0.0063 |
| −0.20 | 0.0315 | 0.0114 | 0.0052 |
| −0.18 | 0.0278 | 0.0097 | 0.0042 |
| −0.16 | 0.0236 | 0.0080 | 0.0033 |
| −0.14 | 0.0190 | 0.0063 | 0.0024 |
| −0.12 | 0.0146 | 0.0047 | 0.0017 |
| −0.10 | 0.0104 | 0.0033 | 0.0011 |
| −0.08 | 0.0068 | 0.0022 | 0.0007 |
| −0.06 | 0.0039 | 0.0012 | 0.0004 |
| −0.04 | 0.0017 | 0.0005 | 0.0001 |
| −0.02 | 0.0004 | 0.0001 | 0.0000 |
| 0.00 | 0.0000 | 0.0000 | 0.0000 |
| 0.02 | 0.0004 | 0.0001 | 0.0000 |
| 0.04 | 0.0017 | 0.0005 | 0.0001 |
| 0.06 | 0.0039 | 0.0012 | 0.0004 |
| 0.08 | 0.0068 | 0.0022 | 0.0007 |
| 0.10 | 0.0104 | 0.0033 | 0.0011 |
| 0.12 | 0.0146 | 0.0047 | 0.0017 |
| 0.14 | 0.0190 | 0.0063 | 0.0024 |
| 0.16 | 0.0236 | 0.0080 | 0.0033 |
| 0.18 | 0.0278 | 0.0097 | 0.0042 |
| 0.20 | 0.0315 | 0.0114 | 0.0052 |
| 0.22 | 0.0343 | 0.0130 | 0.0063 |
| 0.24 | 0.0360 | 0.0144 | 0.0074 |

Its rises and masses are found in the same way. A rise that is smaller than the fit's miss gives only a rough mass.

| Along | Rise (meV) | Mass (mₑ) |
| --- | --- | --- |
| [0 1 2] | 1.70 | 3.6 |
| [0 −1 0] | 0.50 | 12 |
| (0.94, 0.01, 0.33) | 0.10 | flat |

### Effective masses

The mass that counts for conduction averages over every valley and band that the carriers occupy. With one time τ between collisions, σ = ne²τ/m, so the calculated σ/τ and n give the tensor 1/m without any knowledge of τ.

For holes at 300 K, BoltzTraP2 returned these densities and conductivities, with σ/τ in 10¹⁶ S/(m s):

| Fermi level into the band (eV) | Holes per cm³ | xx | xy | xz | yy | yz | zz |
| --- | --- | --- | --- | --- | --- | --- | --- |
| −0.280 | 1.05×10¹⁶ | 0.0071 | 0.0007 | −0.0001 | 0.0020 | 0.0000 | 0.0003 |
| −0.260 | 2.27×10¹⁶ | 0.0154 | 0.0014 | −0.0002 | 0.0044 | 0.0001 | 0.0007 |
| −0.240 | 4.92×10¹⁶ | 0.0334 | 0.0031 | −0.0004 | 0.0095 | 0.0001 | 0.0015 |
| −0.220 | 1.07×10¹⁷ | 0.0723 | 0.0067 | −0.0009 | 0.0206 | 0.0003 | 0.0033 |
| −0.200 | 2.31×10¹⁷ | 0.1568 | 0.0145 | −0.0020 | 0.0447 | 0.0006 | 0.0071 |
| −0.180 | 5.01×10¹⁷ | 0.3397 | 0.0314 | −0.0043 | 0.0968 | 0.0014 | 0.0155 |
| −0.160 | 1.09×10¹⁸ | 0.7358 | 0.0680 | −0.0092 | 0.2097 | 0.0030 | 0.0335 |
| −0.140 | 2.35×10¹⁸ | 1.5928 | 0.1470 | −0.0200 | 0.4542 | 0.0065 | 0.0726 |
| −0.120 | 5.09×10¹⁸ | 3.4421 | 0.3171 | −0.0432 | 0.9825 | 0.0140 | 0.1568 |
| −0.100 | 1.10×10¹⁹ | 7.4123 | 0.6805 | −0.0931 | 2.1202 | 0.0302 | 0.3375 |
| −0.080 | 2.36×10¹⁹ | 15.8422 | 1.4439 | −0.1991 | 4.5524 | 0.0643 | 0.7204 |
| −0.060 | 5.03×10¹⁹ | 33.3318 | 2.9910 | −0.4192 | 9.6718 | 0.1346 | 1.5118 |

Between those rows, the 1.0×10¹⁷ holes per cm³ of a net doping of 10¹⁷ have this σ/τ, in the same unit:

```
    0.067777     0.006264    -0.000851
    0.006264     0.019306     0.000276
   -0.000851     0.000276     0.003088
```

Dividing by ne²/mₑ = 0.2818, also in that unit, gives 1/m in 1/mₑ:

```
    0.24052     0.02223    -0.00302
    0.02223     0.06851     0.00098
   -0.00302     0.00098     0.01096
```

Its principal masses are 4.1 along [1 0 0], 15 along [0 1 0] and over 30 along [1 1 2]. The conductivity mass of grains side by side is their harmonic mean, 9.38 mₑ. The Fermi level lies 0.222 eV from the edge, inside the gap, where one parabolic band of free electrons would hold 4.74×10¹⁵ per cm³. The density-of-states mass is therefore (1.00×10¹⁷/4.74×10¹⁵)^(2/3) = 7.64 mₑ.

With four different tenths of the k-points left out of the fit, though never the two at the edges, the conductivity mass is 9.450, 9.374, 9.502 and 9.457. Its largest change, 0.13 mₑ, is taken as the error from the sampling.

For electrons at 300 K, BoltzTraP2 returned these densities and conductivities, with σ/τ in 10¹⁶ S/(m s):

| Fermi level into the band (eV) | Electrons per cm³ | xx | xy | xz | yy | yz | zz |
| --- | --- | --- | --- | --- | --- | --- | --- |
| −0.307 | 1.17×10¹⁶ | 0.0006 | −0.0001 | −0.0007 | 0.0005 | 0.0002 | 0.0023 |
| −0.287 | 2.54×10¹⁶ | 0.0012 | −0.0002 | −0.0015 | 0.0010 | 0.0004 | 0.0049 |
| −0.267 | 5.51×10¹⁶ | 0.0026 | −0.0003 | −0.0032 | 0.0021 | 0.0009 | 0.0107 |
| −0.247 | 1.19×10¹⁷ | 0.0057 | −0.0007 | −0.0069 | 0.0047 | 0.0020 | 0.0232 |
| −0.227 | 2.59×10¹⁷ | 0.0124 | −0.0016 | −0.0150 | 0.0101 | 0.0044 | 0.0503 |
| −0.207 | 5.61×10¹⁷ | 0.0269 | −0.0034 | −0.0325 | 0.0219 | 0.0096 | 0.1091 |
| −0.187 | 1.22×10¹⁸ | 0.0584 | −0.0074 | −0.0704 | 0.0474 | 0.0208 | 0.2364 |
| −0.167 | 2.64×10¹⁸ | 0.1265 | −0.0160 | −0.1526 | 0.1026 | 0.0451 | 0.5121 |
| −0.147 | 5.71×10¹⁸ | 0.2740 | −0.0346 | −0.3302 | 0.2222 | 0.0977 | 1.1084 |
| −0.127 | 1.24×10¹⁹ | 0.5923 | −0.0748 | −0.7136 | 0.4803 | 0.2113 | 2.3951 |
| −0.107 | 2.67×10¹⁹ | 1.2769 | −0.1616 | −1.5364 | 1.0348 | 0.4556 | 5.1570 |
| −0.087 | 5.75×10¹⁹ | 2.7353 | −0.3472 | −3.2828 | 2.2136 | 0.9766 | 11.0178 |

Between those rows, the 1.0×10¹⁷ electrons per cm³ of a net doping of 10¹⁷ have this σ/τ, in the same unit:

```
    0.004799    -0.000606    -0.005789
   -0.000606     0.003894     0.001713
   -0.005789     0.001713     0.019429
```

Dividing by ne²/mₑ = 0.2818, also in that unit, gives 1/m in 1/mₑ:

```
    0.01703    -0.00215    -0.02054
   -0.00215     0.01382     0.00608
   -0.02054     0.00608     0.06895
```

Its principal masses are 13 along [0 1 2], over 30 along [0 1 0] and over 30 along (0.94, 0.01, 0.33). The conductivity mass of grains side by side is their harmonic mean, 30.1 mₑ, which says only that the band is flat and its carriers are localised. The Fermi level lies 0.251 eV from the edge, inside the gap, where one parabolic band of free electrons would hold 1.51×10¹⁵ per cm³. The density-of-states mass is therefore (1.00×10¹⁷/1.51×10¹⁵)^(2/3) = 16.4 mₑ.

With four different tenths of the k-points left out of the fit, though never the two at the edges, the conductivity mass is 30.35, 30.33, 30.57 and 30.53. Its largest change, 0.51 mₑ, is taken as the error from the sampling. BoltzTraP2's four fits and sums, for both carriers, took 28 s on 4 CPUs (AMD EPYC).

Hotter carriers reach further from the edge, where a band is no longer a parabola and other valleys begin:

| Carriers | T (K) | Lightest | Middle | Heaviest | Conductivity mass | Density-of-states mass |
| --- | --- | --- | --- | --- | --- | --- |
| holes | 300 | 4.11 | 15.2 | over 30 | 9.38 | 7.64 |
| holes | 600 | 7.99 | 18.6 | over 30 | 15.2 | 6.77 |
| holes | 900 | 12.3 | 21.5 | over 30 | 19.9 | 6.19 |
| electrons | 300 | 13.0 | over 30 | over 30 | over 30 | 16.4 |
| electrons | 600 | 29.3 | over 30 | over 30 | over 30 | 14.0 |
| electrons | 900 | over 30 | over 30 | over 30 | over 30 | 12.2 |

### The undoped crystal

A band holds carriers as N = 2(m kT/2πħ²)^(3/2) levels at its edge would, with m the density-of-states mass above. Heat then excites nᵢ = √(N_c N_v) exp(−E_g/2kT) of each kind. The gap is 2.287 eV, as these bands have it, and is kept at its value for atoms at rest.

| T (K) | N_c (per cm³) | N_v (per cm³) | E_g/2kT | nᵢ (per cm³) | Fermi level above the valence top (eV) |
| --- | --- | --- | --- | --- | --- |
| 300 | 1.67×10²¹ | 5.30×10²⁰ | 44.23 | 58.3 | 1.129 |
| 600 | 3.72×10²¹ | 1.25×10²¹ | 22.11 | 5.37×10¹¹ | 1.115 |
| 900 | 5.53×10²¹ | 2.01×10²¹ | 14.74 | 1.32×10¹⁵ | 1.104 |

### Limits

A mass's error bar is its largest change when a tenth of the k-points is left out of the fit. That covers the sampling alone, and not the functional or the model. The cell of S271 in which the permittivities were calculated couldn't be matched to this one, so they aren't used, and this cell may not be a minimum in that calculation's method. Spin–orbit coupling is left out of S271, though heavy elements make up much of a band edge in the run that relaxed the cell, so that side's mass is uncertain. Any open shell's filling is the one in which the run settled, and wasn't compared with others. No Boltzmann mobility is given. Moments that heat has disordered would scatter the carriers and change their bands, which this calculation leaves out. Whether the crystal can be doped is a question for its defects.

## Thermoelectric transport in Li4Fe2SnBr14 (S271)

The bands are VASP's, in r²SCAN, with a Hubbard U where the polymorph has one.

The values are those of state S271, which stands for the polymorph. The bands, and any rates of scattering, are those of the calculation of the carriers.

### From the bands alone

The Seebeck coefficient S is the mean entropy that a carrier takes with it, over its charge. It depends on how the time between collisions changes with energy, and not on its size, so with few carriers, all of one kind, the bands nearly settle it. Rigid bands are filled to each doping. Two simple models show how much it hangs on the scattering: one time for all carriers, and a rate in proportion to the density of states, as sound waves give. σ/τ is the conductivity for each second of that one time. A mean S is tr(σS)/tr σ, in which each direction counts by its conductivity, so off-diagonal terms can put it outside the three entries shown. The second model's rate can turn the sign of S, which is that model's doing and no prediction. Where heat excites about as many carriers as the doping gives, electrons and holes cancel in S, which then hangs on the gap and on the ratio of their times.

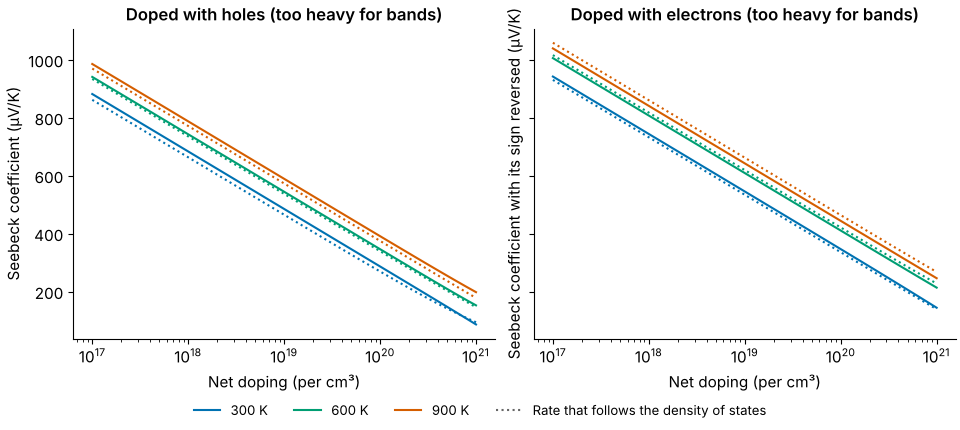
The Seebeck coefficient of Li4Fe2SnBr14 (S271) from its bands alone, for grains side by side. Solid lines give every carrier the same time between collisions, and dotted ones a rate of scattering in proportion to the density of states. Where the carriers are too heavy for bands, the values are only formal.

With holes, which are too heavy for band transport, so that these are formal values, BoltzTraP2's sums give the following, with S in μV/K:

| T (K) | Net doping per cm³ | Fermi level into the band (eV) | S xx | S yy | S zz | Mean S | Mean S in the second model | σ/τ (S/(m s)) |
| --- | --- | --- | --- | --- | --- | --- | --- | --- |
| 300 | 10¹⁷ | −0.222 | +869 | +925 | +935 | +882 | +862 | 3.01×10¹⁴ |
| 300 | 3×10¹⁷ | −0.193 | +775 | +831 | +841 | +787 | +767 | 9.02×10¹⁴ |
| 300 | 10¹⁸ | −0.162 | +671 | +727 | +737 | +683 | +663 | 3.00×10¹⁵ |
| 300 | 3×10¹⁸ | −0.134 | +576 | +632 | +643 | +589 | +569 | 9.01×10¹⁵ |
| 300 | 10¹⁹ | −0.102 | +472 | +529 | +540 | +485 | +465 | 2.99×10¹⁶ |
| 300 | 3×10¹⁹ | −0.074 | +377 | +434 | +447 | +390 | +371 | 8.92×10¹⁶ |
| 300 | 10²⁰ | −0.041 | +273 | +330 | +352 | +287 | +269 | 2.89×10¹⁷ |
| 300 | 3×10²⁰ | −0.009 | +175 | +234 | +281 | +192 | +180 | 8.06×10¹⁷ |
| 300 | 10²¹ | +0.035 | +61 | +122 | +258 | +86 | +94 | 2.07×10¹⁸ |
| 600 | 10¹⁷ | −0.488 | +911 | +965 | +1075 | +941 | +934 | 1.85×10¹⁴ |
| 600 | 3×10¹⁷ | −0.431 | +816 | +871 | +981 | +846 | +839 | 5.55×10¹⁴ |
| 600 | 10¹⁸ | −0.369 | +712 | +767 | +877 | +743 | +735 | 1.85×10¹⁵ |
| 600 | 3×10¹⁸ | −0.312 | +618 | +673 | +783 | +648 | +641 | 5.55×10¹⁵ |
| 600 | 10¹⁹ | −0.249 | +514 | +569 | +679 | +544 | +537 | 1.85×10¹⁶ |
| 600 | 3×10¹⁹ | −0.192 | +419 | +474 | +584 | +450 | +443 | 5.52×10¹⁶ |
| 600 | 10²⁰ | −0.129 | +315 | +370 | +481 | +346 | +339 | 1.81×10¹⁷ |
| 600 | 3×10²⁰ | −0.068 | +219 | +275 | +386 | +252 | +246 | 5.21×10¹⁷ |
| 600 | 10²¹ | +0.007 | +112 | +169 | +277 | +152 | +146 | 1.51×10¹⁸ |
| 900 | 10¹⁷ | −0.768 | +949 | +1008 | +1066 | +985 | +970 | 1.42×10¹⁴ |
| 900 | 3×10¹⁷ | −0.683 | +855 | +914 | +972 | +891 | +875 | 4.25×10¹⁴ |
| 900 | 10¹⁸ | −0.590 | +751 | +810 | +868 | +787 | +771 | 1.42×10¹⁵ |
| 900 | 3×10¹⁸ | −0.505 | +656 | +716 | +774 | +693 | +677 | 4.25×10¹⁵ |
| 900 | 10¹⁹ | −0.411 | +553 | +612 | +670 | +589 | +573 | 1.41×10¹⁶ |
| 900 | 3×10¹⁹ | −0.326 | +458 | +517 | +575 | +495 | +478 | 4.23×10¹⁶ |
| 900 | 10²⁰ | −0.231 | +354 | +414 | +471 | +391 | +375 | 1.40×10¹⁷ |
| 900 | 3×10²⁰ | −0.142 | +260 | +320 | +374 | +297 | +280 | 4.09×10¹⁷ |
| 900 | 10²¹ | −0.036 | +158 | +219 | +263 | +198 | +178 | 1.25×10¹⁸ |

With four different tenths of the k-points left out of the fit, the mean S at 300 K and 10¹⁹ holes per cm³ is +485.7, +484.8, +485.2 and +484.8.

With electrons, which are too heavy for band transport, so that these are formal values, BoltzTraP2's sums give the following, with S in μV/K:

| T (K) | Net doping per cm³ | Fermi level into the band (eV) | S xx | S yy | S zz | Mean S | Mean S in the second model | σ/τ (S/(m s)) |
| --- | --- | --- | --- | --- | --- | --- | --- | --- |
| 300 | 10¹⁷ | −0.251 | −992 | −957 | −933 | −942 | −930 | 9.37×10¹³ |
| 300 | 3×10¹⁷ | −0.223 | −897 | −862 | −839 | −848 | −836 | 2.81×10¹⁴ |
| 300 | 10¹⁸ | −0.192 | −794 | −758 | −735 | −744 | −732 | 9.37×10¹⁴ |
| 300 | 3×10¹⁸ | −0.163 | −699 | −664 | −640 | −649 | −638 | 2.81×10¹⁵ |
| 300 | 10¹⁹ | −0.132 | −595 | −560 | −537 | −545 | −534 | 9.36×10¹⁵ |
| 300 | 3×10¹⁹ | −0.104 | −501 | −465 | −442 | −451 | −439 | 2.79×10¹⁶ |
| 300 | 10²⁰ | −0.072 | −397 | −362 | −337 | −346 | −336 | 9.17×10¹⁶ |
| 300 | 3×10²⁰ | −0.043 | −303 | −267 | −241 | −251 | −241 | 2.63×10¹⁷ |
| 300 | 10²¹ | −0.007 | −204 | −166 | −133 | −144 | −139 | 7.45×10¹⁷ |
| 600 | 10¹⁷ | −0.544 | −1058 | −1031 | −988 | −1006 | −1016 | 4.67×10¹³ |
| 600 | 3×10¹⁷ | −0.487 | −963 | −937 | −894 | −911 | −921 | 1.40×10¹⁴ |
| 600 | 10¹⁸ | −0.425 | −859 | −833 | −790 | −807 | −818 | 4.67×10¹⁴ |
| 600 | 3×10¹⁸ | −0.368 | −764 | −738 | −695 | −713 | −723 | 1.40×10¹⁵ |
| 600 | 10¹⁹ | −0.306 | −661 | −634 | −592 | −609 | −619 | 4.67×10¹⁵ |
| 600 | 3×10¹⁹ | −0.249 | −566 | −540 | −497 | −514 | −525 | 1.40×10¹⁶ |
| 600 | 10²⁰ | −0.186 | −462 | −436 | −393 | −411 | −421 | 4.62×10¹⁶ |
| 600 | 3×10²⁰ | −0.128 | −368 | −342 | −298 | −316 | −328 | 1.35×10¹⁷ |
| 600 | 10²¹ | −0.062 | −265 | −240 | −194 | −213 | −228 | 4.15×10¹⁷ |
| 900 | 10¹⁷ | −0.847 | −1072 | −1056 | −1024 | −1039 | −1059 | 3.34×10¹³ |
| 900 | 3×10¹⁷ | −0.762 | −978 | −961 | −929 | −945 | −964 | 1.00×10¹⁴ |
| 900 | 10¹⁸ | −0.668 | −874 | −857 | −825 | −841 | −860 | 3.34×10¹⁴ |
| 900 | 3×10¹⁸ | −0.583 | −779 | −763 | −731 | −746 | −766 | 1.00×10¹⁵ |
| 900 | 10¹⁹ | −0.490 | −675 | −659 | −627 | −642 | −662 | 3.34×10¹⁵ |
| 900 | 3×10¹⁹ | −0.404 | −581 | −564 | −532 | −548 | −567 | 1.00×10¹⁶ |
| 900 | 10²⁰ | −0.311 | −477 | −460 | −429 | −444 | −464 | 3.32×10¹⁶ |
| 900 | 3×10²⁰ | −0.224 | −382 | −366 | −334 | −349 | −370 | 9.81×10¹⁶ |
| 900 | 10²¹ | −0.126 | −277 | −261 | −230 | −246 | −268 | 3.11×10¹⁷ |

With four different tenths of the k-points left out of the fit, the mean S at 300 K and 10¹⁹ electrons per cm³ is −544.7, −545.1, −544.9 and −544.5.

### Limits

The error bar on a Seebeck coefficient from the bands alone is its largest change when a tenth of the k-points is left out of the fit. That covers the sampling alone, and not the functional or the model. The cell of S271 in which the permittivities were calculated couldn't be matched to this one, so they aren't used, and this cell may not be a minimum in that calculation's method. Spin–orbit coupling is left out of S271, though heavy elements make up much of a band edge in the run that relaxed the cell, so that side's mass is uncertain. U − J is 2.2 eV on Fe d, as fixed by matching HSE06's moment in this compound. The moments were started opposed, as in the lowest of the calculated orders that fit this cell, and the cell ended with 0.0 μB. That state is kept at every temperature. Any open shell's filling is the one in which the run settled, and wasn't compared with others. No power factor is given. Moments that heat has disordered would scatter the carriers and change their bands, which this calculation leaves out. The holes are so heavy that they may hop, and the Seebeck coefficient of a band then doesn't apply. The electrons are so heavy that they may hop, and the Seebeck coefficient of a band then doesn't apply. The bands are taken as rigid, and as they are at 0 K. Whether the crystal can be doped so far, or survives these temperatures, isn't decided here.

## Molecular dynamics of Li4Fe2SnBr14, polymorph S271

Classical molecular dynamics in a learned interatomic potential, by velocity Verlet with stochastic rescaling of the velocities and of the cell, which sample the constant-temperature, constant-pressure ensemble. It asks whether the structure survives heat, where it melts, and how its atoms move. The nuclei are classical, which overstates the heat capacity and the expansion of light or stiffly bound atoms near room temperature, and understates their motion. The potential has no explicit electrons or spins. The runs last tens of picoseconds in small boxes, so surviving them shows that nothing happens quickly, and says nothing of slow decomposition.

### The box

Relaxed again in the learned potential, the cell has 21 atoms, with a = 6.732, b = 7.039 and c = 13.044 Å, α = 104.3°, β = 102.7° and γ = 91.7°. Its volume is 27.718 Å³ per atom, 1.7% less than in r²SCAN+rVV10. This is the smallest cell with its shortest edges, and all directions below refer to it.

| Atom | Element | x | y | z |
| --- | --- | --- | --- | --- |
| 1 | Li | 0.0631 | 0.1907 | 0.6342 |
| 2 | Li | 0.9369 | 0.8093 | 0.3658 |
| 3 | Li | 0.6361 | 0.3746 | 0.7838 |
| 4 | Li | 0.3639 | 0.6254 | 0.2162 |
| 5 | Fe | 0.2297 | 0.5727 | 0.8680 |
| 6 | Fe | 0.7703 | 0.4273 | 0.1320 |
| 7 | Br | 0.3835 | 0.3426 | 0.5764 |
| 8 | Br | 0.5224 | 0.7322 | 0.8491 |
| 9 | Br | 0.0515 | 0.4459 | 0.2808 |
| 10 | Br | 0.4776 | 0.2678 | 0.1509 |
| 11 | Br | 0.2554 | 0.9737 | 0.3126 |
| 12 | Br | 0.2044 | 0.8405 | 0.5596 |
| 13 | Br | 0.9485 | 0.5541 | 0.7192 |
| 14 | Br | 0.2985 | 0.2376 | 0.8421 |
| 15 | Br | 0.8493 | 0.2641 | 0.9705 |
| 16 | Br | 0.1507 | 0.7359 | 0.0295 |
| 17 | Br | 0.7015 | 0.7624 | 0.1579 |
| 18 | Br | 0.6165 | 0.6574 | 0.4236 |
| 19 | Br | 0.7956 | 0.1595 | 0.4404 |
| 20 | Br | 0.7446 | 0.0263 | 0.6874 |
| 21 | Sn | 0.5000 | 0.0000 | 0.5000 |

It was repeated 3×2×2 times, which gives 252 atoms and a box 13.6 Å wide at its narrowest. The time step was 2 fs, set by the lightest atom.

### Heating until it flows

Three independent runs began at 100 K and were heated at 20 K/ps at zero pressure, with the cell free to change size and shape. The first run's table has every element. Each row is a mean over 2 ps. An element's order is the projection of its 20 strongest Bragg amplitudes on those of the crystal at rest, Re Σ F(hkl) F₀(hkl)* / Σ |F₀(hkl)|². Vibration lowers it gently, and melting takes it to 0. Its move is the mean squared shift, in Å², of its atoms' mean positions since two rows before. The order counts as lost from where its mean over the atoms stays under 0.25, which sliding layers or turning groups can bring about too. The box flows from where every element's move stays over 1.5 Å².

| T (K) | Enthalpy (meV/atom) | V (Å³/atom) | Li order | Fe order | Br order | Sn order | Mean order | Li move | Fe move | Br move | Sn move |
| --- | --- | --- | --- | --- | --- | --- | --- | --- | --- | --- | --- |
| 120 | 0.0 | 28.130 | 0.95 | 0.98 | 0.95 | 0.99 | 0.96 | 0.00 | 0.00 | 0.00 | 0.00 |
| 160 | 10.6 | 28.298 | 0.93 | 0.97 | 0.93 | 0.99 | 0.94 | 0.01 | 0.00 | 0.01 | 0.00 |
| 200 | 20.6 | 28.248 | 0.92 | 0.97 | 0.91 | 0.99 | 0.92 | 0.01 | 0.01 | 0.01 | 0.01 |
| 240 | 32.1 | 28.583 | 0.89 | 0.95 | 0.90 | 0.99 | 0.90 | 0.01 | 0.01 | 0.01 | 0.00 |
| 280 | 43.6 | 28.705 | 0.87 | 0.94 | 0.87 | 0.99 | 0.88 | 0.02 | 0.01 | 0.01 | 0.01 |
| 320 | 55.9 | 28.905 | 0.85 | 0.94 | 0.84 | 0.99 | 0.86 | 0.02 | 0.01 | 0.01 | 0.01 |
| 360 | 68.0 | 29.123 | 0.82 | 0.93 | 0.81 | 0.98 | 0.83 | 0.04 | 0.01 | 0.01 | 0.00 |
| 400 | 76.4 | 28.998 | 0.79 | 0.92 | 0.81 | 0.98 | 0.82 | 0.02 | 0.01 | 0.02 | 0.00 |
| 440 | 80.6 | 28.835 | 0.79 | 0.92 | 0.82 | 0.98 | 0.83 | 0.05 | 0.01 | 0.01 | 0.00 |
| 480 | 92.3 | 29.115 | 0.77 | 0.92 | 0.79 | 0.98 | 0.81 | 0.06 | 0.01 | 0.01 | 0.01 |
| 520 | 106.7 | 29.556 | 0.72 | 0.90 | 0.75 | 0.97 | 0.77 | 0.04 | 0.02 | 0.02 | 0.01 |
| 560 | 126.5 | 30.034 | 0.67 | 0.88 | 0.68 | 0.96 | 0.71 | 0.15 | 0.04 | 0.05 | 0.03 |
| 600 | 137.0 | 30.774 | 0.66 | 0.87 | 0.68 | 0.96 | 0.71 | 0.22 | 0.03 | 0.05 | 0.02 |
| 640 | 148.8 | 31.337 | 0.56 | 0.86 | 0.64 | 0.95 | 0.66 | 0.80 | 0.05 | 0.07 | 0.05 |
| 680 | 164.6 | 31.268 | 0.49 | 0.86 | 0.63 | 0.96 | 0.64 | 1.36 | 0.05 | 0.07 | 0.03 |
| 720 | 174.0 | 31.215 | 0.45 | 0.86 | 0.59 | 0.95 | 0.61 | 2.91 | 0.07 | 0.11 | 0.10 |
| 760 | 186.8 | 31.365 | 0.42 | 0.86 | 0.59 | 0.95 | 0.60 | 4.03 | 0.07 | 0.11 | 0.07 |
| 800 | 207.3 | 32.291 | 0.31 | 0.82 | 0.49 | 0.94 | 0.51 | 8.96 | 0.05 | 0.10 | 0.04 |
| 840 | 219.1 | 32.611 | 0.32 | 0.80 | 0.47 | 0.93 | 0.50 | 10.99 | 0.12 | 0.25 | 0.09 |
| 880 | 245.1 | 34.012 | 0.23 | 0.71 | 0.38 | 0.90 | 0.40 | 10.79 | 0.21 | 0.74 | 0.19 |
| 920 | 264.5 | 34.378 | 0.14 | 0.69 | 0.28 | 0.88 | 0.32 | 20.24 | 0.38 | 1.47 | 0.33 |
| 960 | 285.2 | 35.377 | 0.05 | 0.51 | 0.05 | 0.73 | 0.13 | 23.49 | 1.13 | 3.41 | 1.19 |
| 1000 | 292.3 | 35.598 | 0.00 | 0.33 | 0.04 | 0.59 | 0.09 | 27.97 | 1.69 | 5.28 | 2.19 |
| 1040 | 302.2 | 36.414 | 0.01 | 0.28 | 0.02 | 0.47 | 0.07 | 23.48 | 2.15 | 6.95 | 3.18 |
| 1080 | 326.5 | 38.223 | 0.00 | 0.13 | -0.01 | 0.27 | 0.02 | 37.50 | 4.42 | 10.61 | 5.47 |
| 1120 | 342.4 | 39.041 | 0.00 | 0.05 | 0.01 | 0.14 | 0.02 | 29.72 | 5.68 | 11.64 | 6.79 |
| 1160 | 356.4 | 40.587 | 0.01 | 0.02 | -0.02 | 0.05 | -0.01 | 31.57 | 11.15 | 16.97 | 10.44 |
| 1200 | 355.5 | 41.929 | -0.01 | -0.04 | 0.01 | 0.00 | 0.00 | 22.23 | 12.35 | 17.52 | 11.78 |
| 1240 | 378.6 | 43.576 | 0.00 | 0.01 | -0.01 | 0.01 | 0.00 | 30.01 | 13.63 | 20.38 | 13.05 |
| 1280 | 405.3 | 44.528 | 0.00 | -0.01 | -0.01 | 0.05 | 0.00 | 33.30 | 14.32 | 22.83 | 20.24 |

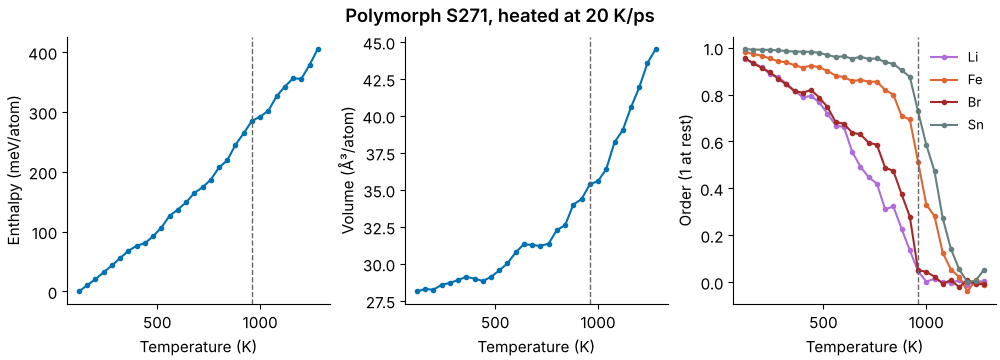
The enthalpy (from the first point), volume and each element's order as polymorph S271 is heated at 20 K/ps in the learned potential. The dashed line, at 960 K, is where the order's mean over the atoms falls under 0.25 for good.

Heated at 20 K/ps, the crystal lost its order at about 960 K, and all its atoms flowed from about 1000 K. A perfect crystal with no surface superheats at this rate, so it would melt below where it flowed.

Another run, with the order's mean over the atoms, and the least move among the elements:

| T (K) | Enthalpy (meV/atom) | V (Å³/atom) | Mean order | Move |
| --- | --- | --- | --- | --- |
| 120 | 0.0 | 27.961 | 0.95 | 0.00 |
| 160 | 8.5 | 28.120 | 0.94 | 0.01 |
| 200 | 21.3 | 28.240 | 0.92 | 0.01 |
| 240 | 30.6 | 28.252 | 0.90 | 0.00 |
| 280 | 40.7 | 28.713 | 0.89 | 0.00 |
| 320 | 50.5 | 28.560 | 0.88 | 0.01 |
| 360 | 60.3 | 28.760 | 0.85 | 0.01 |
| 400 | 74.2 | 29.162 | 0.83 | 0.02 |
| 440 | 86.1 | 29.266 | 0.82 | 0.00 |
| 480 | 96.4 | 29.383 | 0.81 | 0.01 |
| 520 | 109.4 | 29.428 | 0.78 | 0.01 |
| 560 | 116.5 | 29.644 | 0.74 | 0.02 |
| 600 | 133.9 | 29.807 | 0.72 | 0.02 |
| 640 | 143.2 | 30.271 | 0.68 | 0.02 |
| 680 | 162.7 | 30.969 | 0.63 | 0.03 |
| 720 | 175.4 | 31.320 | 0.62 | 0.05 |
| 760 | 194.5 | 31.851 | 0.55 | 0.05 |
| 800 | 215.9 | 32.655 | 0.47 | 0.11 |
| 840 | 231.0 | 33.668 | 0.38 | 0.43 |
| 880 | 250.7 | 34.170 | 0.21 | 1.00 |
| 920 | 267.9 | 34.697 | 0.12 | 1.50 |
| 960 | 296.1 | 35.822 | 0.05 | 1.47 |
| 1000 | 295.3 | 36.879 | 0.03 | 2.64 |
| 1040 | 319.1 | 38.462 | 0.02 | 3.45 |
| 1080 | 322.4 | 40.102 | 0.02 | 5.72 |
| 1120 | 345.9 | 41.018 | 0.01 | 8.08 |
| 1160 | 346.7 | 41.582 | -0.01 | 7.46 |
| 1200 | 362.6 | 42.220 | 0.00 | 10.28 |
| 1240 | 378.2 | 44.000 | 0.01 | 11.67 |

Another run, with the order's mean over the atoms, and the least move among the elements:

| T (K) | Enthalpy (meV/atom) | V (Å³/atom) | Mean order | Move |
| --- | --- | --- | --- | --- |
| 120 | 0.0 | 28.073 | 0.95 | 0.00 |
| 160 | 9.6 | 28.332 | 0.94 | 0.01 |
| 200 | 21.3 | 28.459 | 0.92 | 0.00 |
| 240 | 28.5 | 28.589 | 0.92 | 0.01 |
| 280 | 40.8 | 28.521 | 0.89 | 0.00 |
| 320 | 51.4 | 28.762 | 0.86 | 0.00 |
| 360 | 64.2 | 28.838 | 0.83 | 0.00 |
| 400 | 73.1 | 29.076 | 0.82 | 0.00 |
| 440 | 86.0 | 29.176 | 0.81 | 0.01 |
| 480 | 100.7 | 29.779 | 0.78 | 0.01 |
| 520 | 109.9 | 29.687 | 0.78 | 0.03 |
| 560 | 121.3 | 30.300 | 0.75 | 0.01 |
| 600 | 138.1 | 30.804 | 0.66 | 0.04 |
| 640 | 152.3 | 31.482 | 0.65 | 0.03 |
| 680 | 156.1 | 31.524 | 0.65 | 0.05 |
| 720 | 187.0 | 31.975 | 0.55 | 0.05 |
| 760 | 205.0 | 32.542 | 0.52 | 0.06 |
| 800 | 216.9 | 33.166 | 0.46 | 0.17 |
| 840 | 221.1 | 33.014 | 0.43 | 0.17 |
| 880 | 244.3 | 33.142 | 0.36 | 0.24 |
| 920 | 272.1 | 34.108 | 0.18 | 0.51 |
| 960 | 282.2 | 35.117 | 0.09 | 1.59 |
| 1000 | 298.4 | 36.297 | 0.07 | 2.50 |
| 1040 | 315.1 | 37.093 | 0.06 | 2.92 |
| 1080 | 326.3 | 38.644 | 0.03 | 4.38 |
| 1120 | 340.1 | 41.286 | 0.00 | 4.87 |
| 1160 | 361.2 | 42.049 | 0.02 | 7.28 |
| 1200 | 373.4 | 43.026 | 0.00 | 8.95 |
| 1240 | 381.9 | 44.844 | 0.00 | 8.92 |
| 1280 | 387.9 | 46.195 | -0.01 | 11.96 |

Read in the same way, the runs give:

| Run | Order lost (K) | Flows (K) |
| --- | --- | --- |
| 1 | 960 | 1000 |
| 2 | 880 | 1000 |
| 3 | 920 | 960 |

Over 3 independent heating runs the order was lost at 920 ± 23 K. That error is the runs' scatter, and leaves out the potential's own. It is the standard error of the mean, or half the step between rows if that is larger.

### The crystal beside its own melt

A second copy of the box was melted, and cooled to 800 K. That melt and the crystal were each followed there for 8 ps at zero pressure. The enthalpy is from the crystal at rest. Errors are from five blocks, and are doubled, since blocks so short are correlated.

|  | Enthalpy (meV/atom) | V (Å³/atom) |
| --- | --- | --- |
| Crystal | 246.9 ± 3.0 | 32.495 ± 0.441 |
| Melt | 287.2 ± 4.6 | 41.182 ± 0.688 |

So the heat of melting at that temperature is 287.2 − 246.9 = 40 ± 5 meV per atom, and the volume changes by 41.182/32.495 − 1 = 27%. A melt that is thick at that temperature may not have had time to settle, which those errors leave out.

A surface takes away the barrier to melting, so such a melt was stacked on a slab of the crystal 28.3 Å thick, cut across the b axis where that leaves the least dipole. That gave 756 atoms, 47.7 Å long, with two interfaces of 575 Å². Copies settled for 4 ps at each temperature and then ran for 40 ps at zero pressure. Melting takes up heat and freezing gives it out, so the enthalpy shows which side grows. The table has it in meV per atom, from the mean of each run's first three values.

| Time (ps) | 390 K | 470 K | 550 K | 630 K | 710 K | 780 K | 860 K | 940 K | 1020 K |
| --- | --- | --- | --- | --- | --- | --- | --- | --- | --- |
| 1 | 3.4 | 4.0 | 1.1 | 1.8 | 0.4 | -2.5 | -4.7 | -6.2 | -0.5 |
| 3 | -1.4 | -1.4 | 0.8 | -0.9 | -0.8 | 0.5 | -0.7 | 3.1 | 0.4 |
| 5 | -2.0 | -2.6 | -1.9 | -0.9 | 0.5 | 2.0 | 5.4 | 3.1 | 0.1 |
| 7 | -3.4 | 0.7 | -3.7 | 3.6 | -2.8 | 6.9 | 1.4 | -1.3 | 3.8 |
| 9 | -2.6 | 1.5 | -2.8 | 5.7 | -1.3 | 6.1 | -1.0 | 1.8 | 3.6 |
| 11 | -5.4 | -2.3 | 1.6 | 3.8 | 2.4 | 3.1 | -1.2 | 3.8 | 8.8 |
| 13 | -6.5 | -1.5 | 0.8 | 6.9 | -1.9 | 3.0 | 3.6 | 0.9 | 6.0 |
| 15 | -6.1 | -4.0 | 0.4 | 7.9 | 5.0 | 5.3 | -5.1 | 1.7 | 2.1 |
| 17 | -9.7 | -4.4 | -4.2 | 3.3 | 4.4 | 5.1 | 0.2 | 6.8 | 1.1 |
| 19 | -8.3 | -1.0 | -3.9 | 7.9 | 10.2 | 3.0 | 4.0 | 6.9 | 8.0 |
| 21 | -7.5 | -4.8 | -2.9 | 7.3 | 13.2 | 4.3 | 2.1 | 8.5 | 6.1 |
| 23 | -6.1 | -3.7 | -1.8 | 9.0 | 12.5 | 6.7 | 2.8 | 2.6 | 5.6 |
| 25 | -7.4 | -0.9 | -4.9 | 10.5 | 10.0 | 5.7 | 0.6 | 7.7 | 2.6 |
| 27 | -9.4 | -4.7 | 1.6 | 9.4 | 15.1 | -1.6 | 6.3 | 6.8 | 5.3 |
| 29 | -7.9 | -5.7 | -1.2 | 8.4 | 13.0 | 1.7 | 1.5 | -0.3 | 1.9 |
| 31 | -6.9 | -5.5 | -0.2 | 8.5 | 10.5 | -1.4 | 3.1 | -2.6 | 3.7 |
| 33 | -7.6 | -9.0 | -2.4 | 11.4 | 4.8 | -0.8 | 0.1 | -1.3 | 4.9 |
| 35 | -9.1 | -11.9 | -0.1 | 9.2 | 8.4 | 3.7 | -4.4 | 7.6 | 8.0 |
| 37 | -9.5 | -8.7 | 1.3 | 14.1 | 6.4 | 4.6 | 1.4 | 8.7 | 7.3 |
| 39 | -9.2 | -12.0 | -1.3 | 10.9 | 9.8 | 3.1 | 5.2 | 7.6 | 14.2 |

The mean of the last three values, over the heat of melting of 40 meV per atom, is the run's rise, which is about the share of the box that melted between those times. It misses what melted sooner, so it can be small in a hot run whose slab has gone. Its error is from the scatter between successive values, taken 1.6 times since they are correlated. The table also gives the share of each element's atoms in the slab that ended within 1.5 Å of where they began, and the share of the melt's atoms within 0.7 Å of the crystal's lattice, carried on beyond its faces, at the start and at the end. A run melts if its rise is over 6% and over twice its error. If instead no element kept 30% of its places, its slab counts as gone, by melting while it settled, provided that a colder run melted. Otherwise it has only left its places, as sliding would do too. It grows if half the melt ends on the lattice, or if the enthalpy fell by 6% and the share on the lattice rose by 10 points, since a cold melt also gives out heat by relaxing.

| T (K) | Rise (%) | Li kept (%) | Fe kept (%) | Br kept (%) | Sn kept (%) | Melt on the lattice (%) | Verdict |
| --- | --- | --- | --- | --- | --- | --- | --- |
| 390 | -23 ± 4 | 85 | 94 | 93 | 100 | 4 to 9 | steady |
| 470 | -27 ± 6 | 67 | 90 | 86 | 100 | 3 to 6 | steady |
| 550 | 0 ± 6 | 33 | 79 | 73 | 79 | 2 to 3 | steady |
| 630 | 28 ± 6 | 0 | 6 | 8 | 21 | 2 to 2 | melts |
| 710 | 20 ± 8 | 0 | 0 | 2 | 0 | 3 to 1 | melts |
| 780 | 9 ± 7 | 0 | 0 | 1 | 0 | 2 to 3 | slab gone |
| 860 | 2 ± 10 | 0 | 2 | 0 | 0 | 2 to 2 | slab gone |
| 940 | 20 ± 10 | 0 | 0 | 0 | 0 | 3 to 1 | melts |
| 1020 | 24 ± 7 | 0 | 0 | 1 | 0 | 3 to 2 | melts |

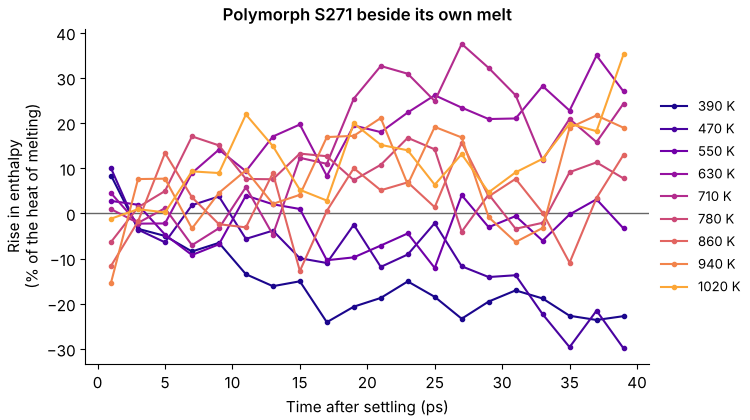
The enthalpy of a box of polymorph S271 and its melt against time, at 9 temperatures, from each run's start and as a share of the heat of melting. A rising line is melting, and a falling one is growth or a relaxing melt. A level line is a slab that neither melts nor grows, or one that has already gone. At 780 and 860 K the slab had gone, but any rise from the run's start to its end is too small or too uncertain to show by itself that it melted.

Beside its own melt it melted from 630 K, and at 550 K did not clearly melt in 40 ps. It was never seen to grow, so the melting point may be well below 630 K, and below runs in which the slab stood. A complex crystal grows far more slowly than it melts, and a slab this thin can melt a little below the bulk. This is melting to a liquid of the same composition, and a real sample may first split into other compounds, which takes longer than any of these runs.

### Runs at fixed temperatures

Independent runs began from the crystal at rest. Each settled for 10 ps and was measured for 20 ps at zero pressure, and then ran for 20 ps in its mean cell with a weak thermostat, so that the vibrations are undisturbed. The temperatures were chosen from the runs above. The enthalpy is measured from the crystal at rest, and errors are from five blocks.

| T set (K) | T found (K) | Enthalpy (meV/atom) | V (Å³/atom) | a (Å) | b (Å) | c (Å) | α (°) | β (°) | γ (°) |
| --- | --- | --- | --- | --- | --- | --- | --- | --- | --- |
| 300 | 297 | 78.9 ± 0.6 | 28.898 ± 0.063 | 6.790 ± 0.008 | 7.174 ± 0.008 | 13.329 ± 0.012 | 105.85 ± 0.17 | 102.80 ± 0.14 | 91.04 ± 0.18 |
| 375 | 369 | 98.9 ± 0.9 | 29.238 ± 0.075 | 6.847 ± 0.009 | 7.208 ± 0.022 | 13.314 ± 0.051 | 105.89 ± 0.40 | 102.56 ± 0.11 | 91.65 ± 0.41 |
| 450 | 447 | 121.9 ± 0.6 | 29.792 ± 0.088 | 6.816 ± 0.018 | 7.353 ± 0.025 | 13.413 ± 0.045 | 106.20 ± 0.36 | 103.40 ± 0.35 | 90.69 ± 0.39 |
| 500 | 497 | 138.1 ± 1.3 | 29.936 ± 0.118 | 6.847 ± 0.022 | 7.253 ± 0.018 | 13.611 ± 0.063 | 106.37 ± 0.12 | 103.29 ± 0.20 | 90.91 ± 0.08 |
| 575 | 569 | 161.5 ± 2.1 | 30.518 ± 0.122 | 6.886 ± 0.016 | 7.338 ± 0.018 | 13.697 ± 0.040 | 107.11 ± 0.41 | 103.57 ± 0.24 | 90.22 ± 0.10 |

A run that is still changing shows a drift. These are successive tenths of each measured stretch, as the enthalpy in meV per atom and V in Å³ per atom.

| Tenth | 300 K | 375 K | 450 K | 500 K | 575 K |
| --- | --- | --- | --- | --- | --- |
| 1 | 81.8, 28.916 | 99.1, 29.216 | 123.8, 29.601 | 136.8, 29.716 | 168.3, 30.920 |
| 2 | 75.1, 28.710 | 103.4, 29.527 | 117.3, 29.486 | 137.9, 29.636 | 166.5, 30.790 |
| 3 | 77.2, 29.113 | 98.7, 29.184 | 125.0, 29.598 | 144.4, 30.028 | 165.0, 30.841 |
| 4 | 79.5, 28.990 | 99.5, 29.084 | 119.6, 29.648 | 136.9, 29.904 | 160.3, 30.517 |
| 5 | 76.7, 28.584 | 100.2, 29.010 | 122.4, 29.748 | 134.2, 29.899 | 164.3, 30.805 |
| 6 | 79.2, 28.833 | 94.4, 28.978 | 121.0, 30.037 | 136.3, 29.589 | 163.6, 30.258 |
| 7 | 77.6, 29.224 | 100.2, 29.154 | 121.7, 30.176 | 133.1, 29.836 | 154.4, 29.970 |
| 8 | 79.6, 28.789 | 100.1, 29.486 | 120.6, 29.804 | 138.4, 30.050 | 157.3, 30.308 |
| 9 | 81.3, 29.039 | 97.9, 29.459 | 124.8, 29.871 | 141.6, 30.379 | 154.9, 30.366 |
| 10 | 81.3, 28.784 | 95.5, 29.279 | 122.8, 29.949 | 141.3, 30.321 | 160.1, 30.411 |

Straight lines were put through the runs at 300 and 375 K. They take the two coldest runs, and further ones for as long as the framework stands, no element diffuses and the relaxed frame stays within 3 meV per atom of the coldest's (below). A line's slope is Σ (T − T̄) y / Σ (T − T̄)², where T is the temperature found and Σ (T − T̄)² = 2592 K². With y = ln V, the volume's expansion is 0.420/2592 = 162 ± 47 × 10⁻⁶/K. The same for a, b and c gives 117 ± 25, 66 ± 46 and -15 ± 55 × 10⁻⁶/K. With y the enthalpy in meV, the heat capacity is 719/2592 = 0.2774 meV/K per atom, or 3.22 ± 0.17 k. The errors are from the blocks' errors, or from the points' scatter about the line where that is larger. These are means over that range with classical nuclei, and a classical harmonic crystal has exactly 3 k.

### Whether it survives

The last frame of each run was relaxed at 0 K, cell and all. A crystal that only vibrated returns to its starting energy, one that gathered defects ends above it, and an end below it is a lower structure or distortion that this box can hold. The framework counts as standing if the order's mean over the atoms is over 0.2 and some element's is over 0.3.

| T (K) | Li order | Fe order | Br order | Sn order | Mean order | Relaxed energy (meV/atom) | Relaxed V (Å³/atom) | Atoms off their sites |
| --- | --- | --- | --- | --- | --- | --- | --- | --- |
| 300 | 0.86 | 0.94 | 0.86 | 0.99 | 0.87 | 0.0 | 27.729 | 0 |
| 375 | 0.79 | 0.92 | 0.80 | 0.97 | 0.81 | 0.0 | 27.723 | 0 |
| 450 | 0.67 | 0.89 | 0.73 | 0.96 | 0.75 | 3.6 | 27.846 | 4 Li |
| 500 | 0.67 | 0.90 | 0.72 | 0.97 | 0.74 | 3.9 | 27.931 | 5 Li |
| 575 | 0.42 | 0.87 | 0.65 | 0.96 | 0.64 | 12.2 | 28.311 | 18 Li, 1 Br |

The framework stood for 50 ps at 300, 375, 450, 500 and 575 K. Relaxed at 0 K, the last frame from 300 and 375 K returned to the starting structure. That from 575 K ended 12.2 meV per atom above the starting structure, with 19 atoms more than 0.7 Å from any starting site of their element, and 450 and 500 K gave a higher state too. Li diffused through the standing framework at 575 K, with D = 5.3 × 10⁻⁶ cm²/s at 575 K. Most Li atoms were at some time over 1 Å from their first site at 500 K, though no D was resolved. Wide swings, groups that turn or tilt, and a few hops can each do that.

### Thermal motion

The atoms' paths were followed over the last 40 ps of each run.

The mean squared displacement of Li, in Å²:

| Time (ps) | 300 K | 375 K | 450 K | 500 K | 575 K |
| --- | --- | --- | --- | --- | --- |
| 0.05 | 0.184 | 0.226 | 0.278 | 0.305 | 0.345 |
| 0.10 | 0.298 | 0.374 | 0.482 | 0.535 | 0.629 |
| 0.15 | 0.301 | 0.389 | 0.545 | 0.627 | 0.780 |
| 0.25 | 0.335 | 0.444 | 0.658 | 0.794 | 1.068 |
| 0.45 | 0.398 | 0.528 | 0.829 | 1.052 | 1.481 |
| 0.75 | 0.404 | 0.549 | 0.914 | 1.232 | 1.886 |
| 1.35 | 0.410 | 0.563 | 0.996 | 1.412 | 2.391 |
| 2.30 | 0.426 | 0.579 | 1.081 | 1.565 | 2.999 |
| 4.00 | 0.380 | 0.513 | 1.170 | 1.837 | 3.859 |
| 6.00 | 0.430 | 0.556 | 1.355 | 1.922 | 4.700 |
| 8.00 | 0.394 | 0.537 | 1.434 | 2.099 | 5.101 |
| 10.00 | 0.434 | 0.568 | 1.453 | 2.178 | 5.736 |
| 12.00 | 0.418 | 0.526 | 1.644 | 2.271 | 6.608 |
| 14.00 | 0.456 | 0.550 | 1.672 | 2.406 | 7.037 |
| 16.00 | 0.445 | 0.536 | 1.666 | 2.223 | 7.788 |

The mean squared displacement of Fe, in Å²:

| Time (ps) | 300 K | 375 K | 450 K | 500 K | 575 K |
| --- | --- | --- | --- | --- | --- |
| 0.05 | 0.023 | 0.028 | 0.034 | 0.037 | 0.045 |
| 0.10 | 0.043 | 0.053 | 0.067 | 0.072 | 0.088 |
| 0.15 | 0.082 | 0.101 | 0.126 | 0.136 | 0.165 |
| 0.25 | 0.136 | 0.167 | 0.211 | 0.229 | 0.281 |
| 0.45 | 0.196 | 0.242 | 0.325 | 0.354 | 0.449 |
| 0.75 | 0.201 | 0.250 | 0.346 | 0.391 | 0.505 |
| 1.35 | 0.156 | 0.218 | 0.282 | 0.326 | 0.440 |
| 2.30 | 0.189 | 0.247 | 0.306 | 0.328 | 0.417 |
| 4.00 | 0.153 | 0.191 | 0.274 | 0.328 | 0.409 |
| 6.00 | 0.185 | 0.230 | 0.305 | 0.318 | 0.412 |
| 8.00 | 0.166 | 0.210 | 0.281 | 0.329 | 0.446 |
| 10.00 | 0.186 | 0.231 | 0.294 | 0.328 | 0.467 |
| 12.00 | 0.174 | 0.217 | 0.298 | 0.317 | 0.443 |
| 14.00 | 0.187 | 0.224 | 0.312 | 0.338 | 0.440 |
| 16.00 | 0.169 | 0.193 | 0.291 | 0.313 | 0.451 |

The mean squared displacement of Br, in Å²:

| Time (ps) | 300 K | 375 K | 450 K | 500 K | 575 K |
| --- | --- | --- | --- | --- | --- |
| 0.05 | 0.021 | 0.026 | 0.033 | 0.036 | 0.042 |
| 0.10 | 0.067 | 0.082 | 0.104 | 0.114 | 0.133 |
| 0.15 | 0.116 | 0.143 | 0.181 | 0.200 | 0.236 |
| 0.25 | 0.188 | 0.236 | 0.303 | 0.340 | 0.409 |
| 0.45 | 0.246 | 0.318 | 0.432 | 0.494 | 0.617 |
| 0.75 | 0.233 | 0.302 | 0.423 | 0.502 | 0.644 |
| 1.35 | 0.208 | 0.293 | 0.377 | 0.444 | 0.578 |
| 2.30 | 0.237 | 0.315 | 0.394 | 0.439 | 0.553 |
| 4.00 | 0.189 | 0.245 | 0.358 | 0.442 | 0.540 |
| 6.00 | 0.223 | 0.294 | 0.389 | 0.431 | 0.557 |
| 8.00 | 0.200 | 0.266 | 0.366 | 0.428 | 0.561 |
| 10.00 | 0.226 | 0.293 | 0.385 | 0.430 | 0.573 |
| 12.00 | 0.211 | 0.273 | 0.379 | 0.432 | 0.582 |
| 14.00 | 0.233 | 0.282 | 0.412 | 0.447 | 0.578 |
| 16.00 | 0.200 | 0.258 | 0.390 | 0.411 | 0.573 |

The mean squared displacement of Sn, in Å²:

| Time (ps) | 300 K | 375 K | 450 K | 500 K | 575 K |
| --- | --- | --- | --- | --- | --- |
| 0.05 | 0.013 | 0.016 | 0.021 | 0.022 | 0.026 |
| 0.10 | 0.031 | 0.040 | 0.051 | 0.055 | 0.064 |
| 0.15 | 0.047 | 0.062 | 0.078 | 0.084 | 0.099 |
| 0.25 | 0.080 | 0.106 | 0.131 | 0.145 | 0.170 |
| 0.45 | 0.119 | 0.165 | 0.211 | 0.235 | 0.282 |
| 0.75 | 0.110 | 0.165 | 0.211 | 0.252 | 0.296 |
| 1.35 | 0.118 | 0.194 | 0.216 | 0.248 | 0.290 |
| 2.30 | 0.130 | 0.190 | 0.204 | 0.205 | 0.267 |
| 4.00 | 0.084 | 0.121 | 0.183 | 0.216 | 0.233 |
| 6.00 | 0.125 | 0.180 | 0.221 | 0.206 | 0.266 |
| 8.00 | 0.101 | 0.149 | 0.185 | 0.201 | 0.262 |
| 10.00 | 0.129 | 0.181 | 0.212 | 0.200 | 0.247 |
| 12.00 | 0.103 | 0.143 | 0.205 | 0.208 | 0.255 |
| 14.00 | 0.136 | 0.146 | 0.234 | 0.237 | 0.257 |
| 16.00 | 0.091 | 0.134 | 0.173 | 0.182 | 0.257 |

U is the variance of an atom's position along one direction, for the atoms that kept to one site, with their mean position over each picosecond within 1 Å of it, and B = 8π²U is the thermal factor that diffraction would measure. Their errors are from the scatter among copies of one site, and from how far the run was off its temperature, and are doubled, since the copies don't move independently. The counts and the furthest move compare an atom's mean position in the last picosecond with that in the first, so they leave out vibration and fast turning. D is a sixth of the slope of the mean squared displacement, between a tenth and four tenths of the run. It is resolved if it's over three times its error, from resampling the atoms, and ten atoms went beyond 2 Å, or if it's over twice its error and five went beyond 6 Å. The element then diffuses if two went beyond 6 Å, and otherwise D is an upper limit. Short of that, it changes place if any atom went beyond 2 Å, and strays if over a quarter of its atoms didn't keep to one site. Otherwise it vibrates, off its site if half its atoms ended over 0.5 Å from any.

| T (K) | Element | Atoms | Kept one site | Median from a site (Å) | U (Å²) | B (Å²) | Over 2 Å | Over 6 Å | Furthest (Å) | D (cm²/s) | Verdict |
| --- | --- | --- | --- | --- | --- | --- | --- | --- | --- | --- | --- |
| 300 | Li | 48 | 47 | 0.21 | 0.0645 ± 0.0025 | 5.09 ± 0.20 | 0 | 0 | 0.8 | not resolved | vibrates |
| 300 | Fe | 24 | 24 | 0.20 | 0.0284 ± 0.0013 | 2.24 ± 0.11 | 0 | 0 | 0.4 | not resolved | vibrates |
| 300 | Br | 168 | 168 | 0.19 | 0.0353 ± 0.0009 | 2.79 ± 0.07 | 0 | 0 | 0.6 | not resolved | vibrates |
| 300 | Sn | 12 | 12 | 0.16 | 0.0182 ± 0.0006 | 1.43 ± 0.05 | 0 | 0 | 0.3 | not resolved | vibrates |
| 375 | Li | 48 | 41 | 0.20 | 0.0815 ± 0.0037 | 6.43 ± 0.29 | 0 | 0 | 0.6 | not resolved | vibrates |
| 375 | Fe | 24 | 24 | 0.17 | 0.0367 ± 0.0017 | 2.90 ± 0.14 | 0 | 0 | 0.4 | not resolved | vibrates |
| 375 | Br | 168 | 168 | 0.21 | 0.0470 ± 0.0016 | 3.71 ± 0.13 | 0 | 0 | 0.5 | not resolved | vibrates |
| 375 | Sn | 12 | 12 | 0.21 | 0.0271 ± 0.0011 | 2.14 ± 0.09 | 0 | 0 | 0.3 | not resolved | vibrates |
| 450 | Li | 48 | 30 | 0.27 | 0.0985 ± 0.0026 | 7.78 ± 0.20 | 4 | 0 | 5.4 | not resolved | changes place |
| 450 | Fe | 24 | 24 | 0.20 | 0.0484 ± 0.0019 | 3.82 ± 0.15 | 0 | 0 | 0.4 | not resolved | vibrates |
| 450 | Br | 168 | 166 | 0.26 | 0.0624 ± 0.0012 | 4.93 ± 0.10 | 0 | 0 | 0.8 | not resolved | vibrates |
| 450 | Sn | 12 | 12 | 0.20 | 0.0326 ± 0.0014 | 2.57 ± 0.11 | 0 | 0 | 0.4 | not resolved | vibrates |
| 500 | Li | 48 | 23 | 0.28 | 0.0996 ± 0.0035 | 7.86 ± 0.28 | 8 | 0 | 5.6 | not resolved | changes place |
| 500 | Fe | 24 | 24 | 0.24 | 0.0548 ± 0.0019 | 4.33 ± 0.15 | 0 | 0 | 0.9 | not resolved | vibrates |
| 500 | Br | 168 | 166 | 0.22 | 0.0731 ± 0.0014 | 5.77 ± 0.11 | 0 | 0 | 1.4 | not resolved | vibrates |
| 500 | Sn | 12 | 12 | 0.15 | 0.0370 ± 0.0024 | 2.92 ± 0.19 | 0 | 0 | 0.7 | not resolved | vibrates |
| 575 | Li | 48 | 12 | 0.63 | 0.1279 ± 0.0070 | 10.10 ± 0.56 | 28 | 8 | 8.5 | 5.35e-6 ± 1.39e-6 | diffuses |
| 575 | Fe | 24 | 24 | 0.37 | 0.0705 ± 0.0032 | 5.57 ± 0.25 | 0 | 0 | 0.6 | not resolved | vibrates |
| 575 | Br | 168 | 158 | 0.38 | 0.0909 ± 0.0023 | 7.17 ± 0.18 | 0 | 0 | 1.1 | not resolved | vibrates |
| 575 | Sn | 12 | 12 | 0.16 | 0.0446 ± 0.0021 | 3.52 ± 0.17 | 0 | 0 | 0.5 | not resolved | vibrates |

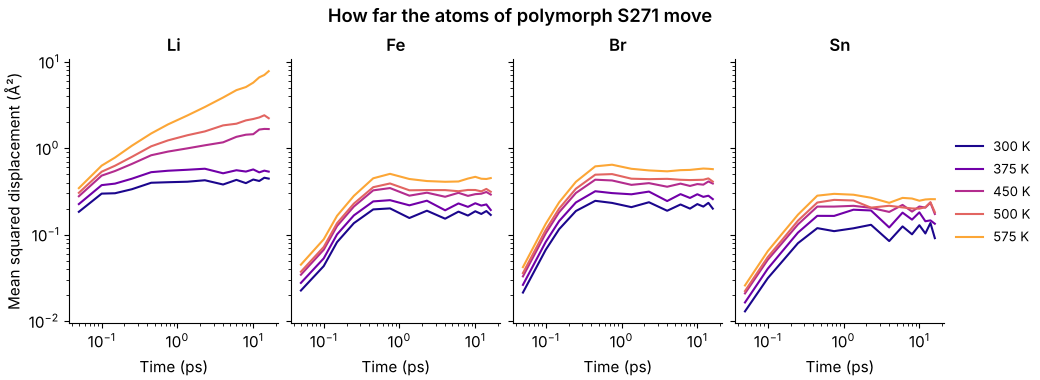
Each element's mean squared displacement against time in polymorph S271, with no defects put in. A level line is bounded motion, such as vibration or a group's turning, and one that keeps rising is hopping, diffusion or the sliding of layers or chains.

### Radial distributions

g(r) is the density of one element's atoms at a distance r from another's, over their mean density. It was gathered in the mean cell in steps of 0.05 Å, and is printed in steps of 0.1 Å from the first that isn't empty.

At 300 K:

| r (Å) | Li–Li | Li–Fe | Li–Br | Li–Sn | Fe–Fe | Fe–Br | Fe–Sn | Br–Br | Br–Sn | Sn–Sn |
| --- | --- | --- | --- | --- | --- | --- | --- | --- | --- | --- |
| 2.15 | 0 | 0 | 0 | 0 | 0 | 0.10 | 0 | 0 | 0 | 0 |
| 2.25 | 0 | 0 | 0.02 | 0 | 0 | 5.33 | 0 | 0 | 0 | 0 |
| 2.35 | 0 | 0 | 0.40 | 0 | 0 | 13.98 | 0 | 0 | 0.01 | 0 |
| 2.45 | 0 | 0 | 1.95 | 0 | 0 | 5.12 | 0 | 0 | 1.43 | 0 |
| 2.55 | 0 | 0 | 4.04 | 0 | 0 | 0.39 | 0 | 0 | 13.71 | 0 |
| 2.65 | 0 | 0 | 5.42 | 0 | 0 | 0.01 | 0 | 0 | 12.65 | 0 |
| 2.75 | 0 | 0 | 4.83 | 0 | 0 | 0 | 0 | 0 | 2.49 | 0 |
| 2.85 | 0 | 0.02 | 3.74 | 0 | 0 | 0 | 0 | 0 | 0.19 | 0 |
| 2.95 | 0 | 0.03 | 2.41 | 0 | 0 | 0 | 0 | 0 | 0.01 | 0 |
| 3.05 | 0 | 0.24 | 1.47 | 0 | 0 | 0 | 0 | 0 | 0 | 0 |
| 3.15 | 0.02 | 0.80 | 0.88 | 0 | 0 | 0 | 0 | 0 | 0 | 0 |
| 3.25 | 0.05 | 2.30 | 0.51 | 0 | 0 | 0 | 0 | 0.03 | 0 | 0 |
| 3.35 | 0.21 | 4.06 | 0.36 | 0.02 | 0 | 0 | 0 | 0.12 | 0 | 0 |
| 3.45 | 0.54 | 4.27 | 0.22 | 0.49 | 0 | 0 | 0 | 0.57 | 0 | 0 |
| 3.55 | 1.11 | 3.97 | 0.16 | 1.71 | 0 | 0 | 0 | 1.92 | 0 | 0 |
| 3.65 | 1.84 | 2.92 | 0.12 | 4.39 | 0 | 0.03 | 0 | 3.46 | 0 | 0 |
| 3.75 | 2.50 | 1.90 | 0.10 | 7.57 | 0 | 0.11 | 0 | 4.29 | 0 | 0 |
| 3.85 | 3.03 | 1.64 | 0.11 | 10.30 | 0 | 0.24 | 0 | 4.10 | 0 | 0 |
| 3.95 | 2.84 | 1.56 | 0.11 | 9.60 | 0 | 0.48 | 0 | 3.45 | 0 | 0 |
| 4.05 | 2.58 | 1.55 | 0.17 | 6.48 | 0 | 0.83 | 0 | 2.76 | 0 | 0 |
| 4.15 | 1.96 | 1.56 | 0.24 | 3.76 | 0 | 1.11 | 0 | 1.86 | 0 | 0 |
| 4.25 | 1.12 | 1.39 | 0.38 | 1.65 | 0.02 | 1.10 | 0 | 1.25 | 0 | 0 |
| 4.35 | 0.84 | 1.22 | 0.58 | 0.75 | 0.02 | 0.89 | 0 | 0.80 | 0.03 | 0 |
| 4.45 | 0.44 | 0.92 | 0.87 | 0.31 | 0.08 | 0.79 | 0 | 0.56 | 0.09 | 0 |
| 4.55 | 0.21 | 0.69 | 1.24 | 0.18 | 0.21 | 0.77 | 0 | 0.41 | 0.30 | 0 |
| 4.65 | 0.08 | 0.55 | 1.51 | 0.07 | 0.67 | 0.99 | 0 | 0.33 | 0.83 | 0 |
| 4.75 | 0.04 | 0.49 | 1.60 | 0.04 | 1.23 | 1.24 | 0 | 0.28 | 1.41 | 0 |
| 4.85 | 0.03 | 0.38 | 1.47 | 0.01 | 1.62 | 1.43 | 0 | 0.27 | 2.05 | 0 |
| 4.95 | 0.03 | 0.27 | 1.32 | 0 | 1.84 | 1.57 | 0 | 0.29 | 2.25 | 0 |
| 5.05 | 0.01 | 0.22 | 1.16 | 0.01 | 1.72 | 1.48 | 0 | 0.42 | 2.14 | 0 |
| 5.15 | 0.01 | 0.14 | 1.07 | 0.01 | 1.22 | 1.31 | 0 | 0.62 | 1.82 | 0 |
| 5.25 | 0.02 | 0.14 | 1.02 | 0.01 | 1.02 | 1.14 | 0 | 0.71 | 1.42 | 0 |
| 5.35 | 0.02 | 0.12 | 0.98 | 0 | 1.17 | 1.03 | 0 | 0.69 | 1.20 | 0 |
| 5.45 | 0.02 | 0.15 | 0.85 | 0.06 | 1.31 | 1.08 | 0 | 0.67 | 0.93 | 0 |
| 5.55 | 0.09 | 0.16 | 0.76 | 0.05 | 1.33 | 1.40 | 0 | 0.63 | 0.66 | 0 |
| 5.65 | 0.11 | 0.23 | 0.71 | 0.07 | 1.46 | 1.63 | 0.02 | 0.58 | 0.55 | 0 |
| 5.75 | 0.14 | 0.33 | 0.81 | 0.15 | 1.32 | 1.75 | 0.12 | 0.53 | 0.74 | 0 |
| 5.85 | 0.24 | 0.40 | 1.04 | 0.20 | 0.81 | 1.67 | 0.37 | 0.51 | 1.06 | 0 |
| 5.95 | 0.32 | 0.45 | 1.32 | 0.28 | 0.27 | 1.40 | 1.12 | 0.52 | 1.72 | 0 |

At 375 K:

| r (Å) | Li–Li | Li–Fe | Li–Br | Li–Sn | Fe–Fe | Fe–Br | Fe–Sn | Br–Br | Br–Sn | Sn–Sn |
| --- | --- | --- | --- | --- | --- | --- | --- | --- | --- | --- |
| 2.15 | 0 | 0 | 0 | 0 | 0 | 0.19 | 0 | 0 | 0 | 0 |
| 2.25 | 0 | 0 | 0.05 | 0 | 0 | 5.63 | 0 | 0 | 0 | 0 |
| 2.35 | 0 | 0 | 0.61 | 0 | 0 | 13.43 | 0 | 0 | 0.03 | 0 |
| 2.45 | 0 | 0 | 2.26 | 0 | 0 | 5.37 | 0 | 0 | 2.01 | 0 |
| 2.55 | 0 | 0 | 4.04 | 0 | 0 | 0.50 | 0 | 0 | 12.77 | 0 |
| 2.65 | 0 | 0 | 4.97 | 0 | 0 | 0.07 | 0 | 0 | 12.40 | 0 |
| 2.75 | 0 | 0 | 4.51 | 0 | 0 | 0 | 0 | 0 | 3.25 | 0 |
| 2.85 | 0 | 0.01 | 3.36 | 0 | 0 | 0 | 0 | 0 | 0.30 | 0 |
| 2.95 | 0 | 0.08 | 2.33 | 0 | 0 | 0 | 0 | 0 | 0.01 | 0 |
| 3.05 | 0 | 0.38 | 1.60 | 0 | 0 | 0 | 0 | 0 | 0.01 | 0 |
| 3.15 | 0.02 | 1.16 | 1.08 | 0 | 0 | 0 | 0 | 0 | 0 | 0 |
| 3.25 | 0.11 | 2.28 | 0.65 | 0 | 0 | 0 | 0 | 0.03 | 0 | 0 |
| 3.35 | 0.27 | 3.42 | 0.50 | 0.07 | 0 | 0 | 0 | 0.19 | 0 | 0 |
| 3.45 | 0.61 | 4.24 | 0.27 | 0.58 | 0 | 0.02 | 0 | 0.79 | 0 | 0 |
| 3.55 | 1.10 | 3.45 | 0.20 | 1.72 | 0 | 0.02 | 0 | 1.91 | 0 | 0 |
| 3.65 | 1.70 | 3.06 | 0.15 | 3.93 | 0 | 0.07 | 0 | 3.27 | 0 | 0 |
| 3.75 | 2.27 | 1.99 | 0.13 | 7.21 | 0 | 0.14 | 0 | 4.03 | 0 | 0 |
| 3.85 | 2.58 | 1.89 | 0.14 | 9.08 | 0 | 0.26 | 0 | 3.91 | 0 | 0 |
| 3.95 | 2.68 | 1.54 | 0.14 | 8.66 | 0 | 0.47 | 0 | 3.31 | 0 | 0 |
| 4.05 | 2.33 | 1.67 | 0.18 | 6.95 | 0 | 0.76 | 0 | 2.63 | 0 | 0 |
| 4.15 | 2.05 | 1.65 | 0.26 | 4.64 | 0 | 0.95 | 0 | 1.99 | 0 | 0 |
| 4.25 | 1.44 | 1.56 | 0.42 | 2.45 | 0.02 | 1.00 | 0 | 1.41 | 0 | 0 |
| 4.35 | 0.89 | 1.08 | 0.65 | 1.11 | 0 | 0.96 | 0 | 0.97 | 0.03 | 0 |
| 4.45 | 0.53 | 0.93 | 0.85 | 0.41 | 0.10 | 0.93 | 0 | 0.63 | 0.09 | 0 |
| 4.55 | 0.29 | 0.79 | 1.16 | 0.30 | 0.26 | 0.85 | 0 | 0.48 | 0.31 | 0 |
| 4.65 | 0.20 | 0.57 | 1.44 | 0.14 | 0.41 | 1.00 | 0 | 0.38 | 0.70 | 0 |
| 4.75 | 0.12 | 0.45 | 1.47 | 0.05 | 1.15 | 1.24 | 0 | 0.31 | 1.36 | 0 |
| 4.85 | 0.07 | 0.35 | 1.46 | 0.03 | 1.32 | 1.35 | 0 | 0.32 | 1.78 | 0 |
| 4.95 | 0.06 | 0.29 | 1.33 | 0.01 | 1.64 | 1.41 | 0 | 0.32 | 1.96 | 0 |
| 5.05 | 0.06 | 0.21 | 1.16 | 0.02 | 1.89 | 1.31 | 0 | 0.43 | 2.06 | 0 |
| 5.15 | 0.06 | 0.16 | 1.10 | 0.01 | 1.43 | 1.22 | 0 | 0.60 | 1.98 | 0 |
| 5.25 | 0.06 | 0.14 | 1.00 | 0.01 | 1.29 | 1.14 | 0 | 0.67 | 1.66 | 0 |
| 5.35 | 0.04 | 0.17 | 0.93 | 0.04 | 1.36 | 1.10 | 0 | 0.65 | 1.26 | 0 |
| 5.45 | 0.09 | 0.18 | 0.85 | 0.05 | 1.07 | 1.20 | 0 | 0.61 | 1.00 | 0 |
| 5.55 | 0.09 | 0.21 | 0.79 | 0.09 | 1.36 | 1.45 | 0 | 0.59 | 0.75 | 0 |
| 5.65 | 0.13 | 0.27 | 0.77 | 0.09 | 1.16 | 1.65 | 0.04 | 0.57 | 0.69 | 0 |
| 5.75 | 0.17 | 0.38 | 0.86 | 0.12 | 1.10 | 1.76 | 0.07 | 0.56 | 0.78 | 0 |
| 5.85 | 0.27 | 0.37 | 1.05 | 0.22 | 0.92 | 1.62 | 0.63 | 0.54 | 1.20 | 0 |
| 5.95 | 0.32 | 0.48 | 1.26 | 0.27 | 0.59 | 1.45 | 1.31 | 0.56 | 1.54 | 0 |

At 450 K:

| r (Å) | Li–Li | Li–Fe | Li–Br | Li–Sn | Fe–Fe | Fe–Br | Fe–Sn | Br–Br | Br–Sn | Sn–Sn |
| --- | --- | --- | --- | --- | --- | --- | --- | --- | --- | --- |
| 2.15 | 0 | 0 | 0.02 | 0 | 0 | 0.28 | 0 | 0 | 0 | 0 |
| 2.25 | 0 | 0 | 0.17 | 0 | 0 | 6.08 | 0 | 0 | 0 | 0 |
| 2.35 | 0 | 0 | 0.97 | 0 | 0 | 12.30 | 0 | 0 | 0.07 | 0 |
| 2.45 | 0 | 0 | 2.75 | 0 | 0 | 5.96 | 0 | 0 | 2.97 | 0 |
| 2.55 | 0 | 0 | 4.02 | 0 | 0 | 0.89 | 0 | 0 | 12.21 | 0 |
| 2.65 | 0 | 0 | 4.45 | 0 | 0 | 0.09 | 0 | 0 | 10.98 | 0 |
| 2.75 | 0 | 0 | 3.87 | 0 | 0 | 0.01 | 0 | 0 | 3.97 | 0 |
| 2.85 | 0 | 0.03 | 2.97 | 0 | 0 | 0 | 0 | 0 | 0.89 | 0 |
| 2.95 | 0 | 0.15 | 2.19 | 0 | 0 | 0 | 0 | 0 | 0.15 | 0 |
| 3.05 | 0.04 | 0.69 | 1.60 | 0 | 0 | 0 | 0 | 0 | 0.01 | 0 |
| 3.15 | 0.08 | 1.14 | 1.10 | 0.02 | 0 | 0 | 0 | 0.01 | 0 | 0 |
| 3.25 | 0.29 | 2.12 | 0.73 | 0.06 | 0 | 0 | 0 | 0.06 | 0 | 0 |
| 3.35 | 0.41 | 3.00 | 0.57 | 0.41 | 0 | 0 | 0 | 0.28 | 0 | 0 |
| 3.45 | 0.99 | 3.77 | 0.41 | 1.04 | 0 | 0.01 | 0 | 0.93 | 0 | 0 |
| 3.55 | 0.95 | 3.09 | 0.31 | 2.48 | 0 | 0.03 | 0 | 2.00 | 0 | 0 |
| 3.65 | 1.62 | 3.24 | 0.28 | 4.47 | 0 | 0.05 | 0 | 3.11 | 0 | 0 |
| 3.75 | 1.79 | 2.58 | 0.24 | 6.73 | 0 | 0.14 | 0 | 3.60 | 0 | 0 |
| 3.85 | 1.87 | 2.21 | 0.21 | 7.85 | 0 | 0.23 | 0 | 3.63 | 0 | 0 |
| 3.95 | 2.07 | 1.96 | 0.25 | 7.85 | 0 | 0.43 | 0 | 3.16 | 0 | 0 |
| 4.05 | 1.97 | 1.62 | 0.30 | 5.50 | 0 | 0.59 | 0 | 2.64 | 0 | 0 |
| 4.15 | 1.57 | 1.41 | 0.37 | 3.82 | 0.02 | 0.76 | 0 | 2.00 | 0 | 0 |
| 4.25 | 1.31 | 1.12 | 0.51 | 2.89 | 0 | 0.85 | 0 | 1.51 | 0.02 | 0 |
| 4.35 | 1.12 | 0.96 | 0.67 | 1.48 | 0.07 | 0.97 | 0 | 1.14 | 0.06 | 0 |
| 4.45 | 0.84 | 0.78 | 0.86 | 0.94 | 0.17 | 0.95 | 0 | 0.80 | 0.17 | 0 |
| 4.55 | 0.44 | 0.58 | 1.03 | 0.56 | 0.24 | 0.99 | 0 | 0.58 | 0.38 | 0 |
| 4.65 | 0.49 | 0.63 | 1.25 | 0.41 | 0.29 | 1.01 | 0 | 0.44 | 0.78 | 0 |
| 4.75 | 0.38 | 0.45 | 1.33 | 0.16 | 0.63 | 1.20 | 0 | 0.32 | 1.15 | 0 |
| 4.85 | 0.35 | 0.38 | 1.31 | 0.12 | 0.90 | 1.21 | 0 | 0.31 | 1.48 | 0 |
| 4.95 | 0.33 | 0.29 | 1.25 | 0.19 | 1.08 | 1.34 | 0 | 0.30 | 1.93 | 0 |
| 5.05 | 0.31 | 0.36 | 1.17 | 0.07 | 1.19 | 1.30 | 0 | 0.40 | 1.90 | 0 |
| 5.15 | 0.25 | 0.29 | 1.14 | 0.09 | 1.37 | 1.23 | 0 | 0.58 | 1.79 | 0 |
| 5.25 | 0.30 | 0.29 | 1.01 | 0.14 | 1.31 | 1.14 | 0 | 0.65 | 1.59 | 0 |
| 5.35 | 0.27 | 0.28 | 0.97 | 0.06 | 1.47 | 1.28 | 0 | 0.65 | 1.41 | 0 |
| 5.45 | 0.27 | 0.28 | 0.90 | 0.18 | 1.12 | 1.35 | 0.01 | 0.65 | 1.18 | 0 |
| 5.55 | 0.25 | 0.26 | 0.90 | 0.11 | 1.00 | 1.48 | 0 | 0.66 | 0.94 | 0 |
| 5.65 | 0.25 | 0.29 | 0.93 | 0.16 | 1.13 | 1.53 | 0.13 | 0.66 | 0.84 | 0 |
| 5.75 | 0.31 | 0.35 | 0.99 | 0.23 | 1.15 | 1.63 | 0.35 | 0.62 | 0.93 | 0 |
| 5.85 | 0.38 | 0.40 | 1.12 | 0.28 | 1.03 | 1.57 | 0.56 | 0.58 | 1.18 | 0 |
| 5.95 | 0.36 | 0.45 | 1.28 | 0.35 | 1.11 | 1.46 | 1.07 | 0.57 | 1.48 | 0 |

At 500 K:

| r (Å) | Li–Li | Li–Fe | Li–Br | Li–Sn | Fe–Fe | Fe–Br | Fe–Sn | Br–Br | Br–Sn | Sn–Sn |
| --- | --- | --- | --- | --- | --- | --- | --- | --- | --- | --- |
| 2.15 | 0 | 0 | 0.02 | 0 | 0 | 0.43 | 0 | 0 | 0 | 0 |
| 2.25 | 0 | 0 | 0.24 | 0 | 0 | 6.02 | 0 | 0 | 0 | 0 |
| 2.35 | 0 | 0 | 1.16 | 0 | 0 | 12.06 | 0 | 0 | 0.07 | 0 |
| 2.45 | 0 | 0 | 2.83 | 0 | 0 | 6.02 | 0 | 0 | 3.39 | 0 |
| 2.55 | 0 | 0 | 4.00 | 0 | 0 | 1.08 | 0 | 0 | 11.59 | 0 |
| 2.65 | 0 | 0 | 4.29 | 0 | 0 | 0.10 | 0 | 0 | 10.97 | 0 |
| 2.75 | 0 | 0 | 3.75 | 0 | 0 | 0 | 0 | 0 | 4.24 | 0 |
| 2.85 | 0 | 0.05 | 2.88 | 0 | 0 | 0 | 0 | 0 | 0.96 | 0 |
| 2.95 | 0.01 | 0.12 | 2.05 | 0 | 0 | 0 | 0 | 0 | 0.14 | 0 |
| 3.05 | 0.06 | 0.65 | 1.49 | 0 | 0 | 0 | 0 | 0 | 0.03 | 0 |
| 3.15 | 0.08 | 1.15 | 1.11 | 0 | 0 | 0 | 0 | 0.02 | 0 | 0 |
| 3.25 | 0.16 | 2.09 | 0.81 | 0.04 | 0 | 0 | 0 | 0.08 | 0.01 | 0 |
| 3.35 | 0.33 | 2.84 | 0.58 | 0.24 | 0 | 0 | 0 | 0.36 | 0 | 0 |
| 3.45 | 0.63 | 3.47 | 0.44 | 1.12 | 0 | 0.01 | 0 | 0.96 | 0 | 0 |
| 3.55 | 1.23 | 3.28 | 0.34 | 1.99 | 0 | 0.03 | 0 | 2.01 | 0 | 0 |
| 3.65 | 1.53 | 2.98 | 0.30 | 4.42 | 0 | 0.06 | 0 | 3.07 | 0 | 0 |
| 3.75 | 1.78 | 2.63 | 0.27 | 6.41 | 0 | 0.13 | 0 | 3.57 | 0 | 0 |
| 3.85 | 1.92 | 2.26 | 0.28 | 6.94 | 0 | 0.21 | 0 | 3.45 | 0 | 0 |
| 3.95 | 1.89 | 1.99 | 0.26 | 7.68 | 0 | 0.38 | 0 | 3.01 | 0 | 0 |
| 4.05 | 1.80 | 1.70 | 0.32 | 5.97 | 0 | 0.55 | 0 | 2.49 | 0 | 0 |
| 4.15 | 1.53 | 1.34 | 0.42 | 4.33 | 0 | 0.68 | 0 | 2.00 | 0 | 0 |
| 4.25 | 1.56 | 1.16 | 0.54 | 2.92 | 0.02 | 0.80 | 0 | 1.56 | 0.01 | 0 |
| 4.35 | 1.21 | 1.05 | 0.67 | 1.73 | 0.07 | 0.89 | 0 | 1.15 | 0.05 | 0 |
| 4.45 | 0.78 | 0.86 | 0.87 | 1.24 | 0.19 | 0.99 | 0 | 0.88 | 0.20 | 0 |
| 4.55 | 0.64 | 0.61 | 1.07 | 0.81 | 0.22 | 1.10 | 0 | 0.63 | 0.31 | 0 |
| 4.65 | 0.54 | 0.53 | 1.21 | 0.43 | 0.38 | 1.11 | 0 | 0.53 | 0.69 | 0 |
| 4.75 | 0.34 | 0.53 | 1.25 | 0.28 | 0.78 | 1.21 | 0 | 0.44 | 1.13 | 0 |
| 4.85 | 0.35 | 0.39 | 1.29 | 0.18 | 1.01 | 1.30 | 0 | 0.36 | 1.39 | 0 |
| 4.95 | 0.33 | 0.40 | 1.18 | 0.17 | 1.06 | 1.31 | 0 | 0.39 | 1.74 | 0 |
| 5.05 | 0.28 | 0.35 | 1.20 | 0.11 | 1.16 | 1.36 | 0 | 0.46 | 1.92 | 0 |
| 5.15 | 0.29 | 0.31 | 1.08 | 0.09 | 1.44 | 1.27 | 0 | 0.62 | 1.81 | 0 |
| 5.25 | 0.25 | 0.36 | 1.04 | 0.07 | 1.33 | 1.18 | 0 | 0.64 | 1.73 | 0 |
| 5.35 | 0.27 | 0.26 | 0.94 | 0.07 | 1.22 | 1.27 | 0 | 0.61 | 1.40 | 0 |
| 5.45 | 0.24 | 0.26 | 0.91 | 0.08 | 1.18 | 1.32 | 0 | 0.59 | 1.16 | 0 |
| 5.55 | 0.27 | 0.30 | 0.90 | 0.15 | 0.87 | 1.38 | 0.03 | 0.61 | 0.98 | 0 |
| 5.65 | 0.27 | 0.32 | 0.93 | 0.19 | 1.15 | 1.53 | 0.05 | 0.58 | 0.78 | 0 |
| 5.75 | 0.32 | 0.39 | 1.04 | 0.25 | 1.00 | 1.53 | 0.30 | 0.57 | 0.93 | 0 |
| 5.85 | 0.36 | 0.40 | 1.19 | 0.28 | 1.13 | 1.57 | 0.50 | 0.57 | 1.25 | 0 |
| 5.95 | 0.41 | 0.43 | 1.25 | 0.35 | 1.09 | 1.41 | 1.19 | 0.57 | 1.53 | 0 |

At 575 K:

| r (Å) | Li–Li | Li–Fe | Li–Br | Li–Sn | Fe–Fe | Fe–Br | Fe–Sn | Br–Br | Br–Sn | Sn–Sn |
| --- | --- | --- | --- | --- | --- | --- | --- | --- | --- | --- |
| 2.15 | 0 | 0 | 0.07 | 0 | 0 | 0.57 | 0 | 0 | 0 | 0 |
| 2.25 | 0 | 0 | 0.42 | 0 | 0 | 6.51 | 0 | 0 | 0 | 0 |
| 2.35 | 0 | 0 | 1.71 | 0 | 0 | 11.18 | 0 | 0 | 0.30 | 0 |
| 2.45 | 0 | 0 | 3.24 | 0 | 0 | 6.32 | 0 | 0 | 4.03 | 0 |
| 2.55 | 0 | 0 | 3.79 | 0 | 0 | 1.38 | 0 | 0 | 10.86 | 0 |
| 2.65 | 0 | 0 | 3.85 | 0 | 0 | 0.19 | 0 | 0 | 10.46 | 0 |
| 2.75 | 0 | 0.01 | 3.11 | 0 | 0 | 0.02 | 0 | 0 | 4.64 | 0 |
| 2.85 | 0 | 0.09 | 2.59 | 0 | 0 | 0.01 | 0 | 0 | 1.10 | 0 |
| 2.95 | 0.02 | 0.39 | 1.90 | 0.05 | 0 | 0 | 0 | 0 | 0.34 | 0 |
| 3.05 | 0.03 | 0.87 | 1.40 | 0.02 | 0 | 0 | 0 | 0 | 0.12 | 0 |
| 3.15 | 0.14 | 1.23 | 1.07 | 0.06 | 0 | 0 | 0 | 0.05 | 0.03 | 0 |
| 3.25 | 0.25 | 1.82 | 0.83 | 0.44 | 0 | 0 | 0 | 0.15 | 0.01 | 0 |
| 3.35 | 0.38 | 2.34 | 0.61 | 0.81 | 0 | 0.01 | 0 | 0.45 | 0.01 | 0 |
| 3.45 | 0.53 | 2.47 | 0.50 | 1.17 | 0 | 0.01 | 0 | 1.13 | 0 | 0 |
| 3.55 | 0.88 | 2.98 | 0.47 | 2.46 | 0 | 0.05 | 0 | 2.03 | 0 | 0 |
| 3.65 | 0.96 | 2.67 | 0.42 | 4.59 | 0 | 0.07 | 0 | 2.95 | 0 | 0 |
| 3.75 | 1.11 | 2.57 | 0.35 | 5.85 | 0 | 0.11 | 0 | 3.34 | 0 | 0 |
| 3.85 | 1.34 | 2.11 | 0.39 | 5.92 | 0 | 0.24 | 0 | 3.14 | 0 | 0 |
| 3.95 | 1.25 | 1.75 | 0.36 | 5.45 | 0 | 0.35 | 0 | 2.86 | 0 | 0 |
| 4.05 | 1.32 | 1.97 | 0.42 | 5.01 | 0 | 0.46 | 0 | 2.42 | 0 | 0 |
| 4.15 | 1.22 | 1.62 | 0.47 | 3.75 | 0 | 0.61 | 0 | 1.93 | 0.01 | 0 |
| 4.25 | 1.19 | 1.33 | 0.61 | 3.06 | 0.05 | 0.72 | 0 | 1.53 | 0.03 | 0 |
| 4.35 | 1.08 | 1.21 | 0.72 | 1.92 | 0.02 | 0.82 | 0 | 1.23 | 0.08 | 0 |
| 4.45 | 0.88 | 1.02 | 0.86 | 1.40 | 0.04 | 0.91 | 0 | 0.98 | 0.18 | 0 |
| 4.55 | 0.89 | 0.90 | 1.00 | 1.09 | 0.10 | 1.05 | 0 | 0.80 | 0.41 | 0 |
| 4.65 | 0.78 | 0.75 | 1.04 | 0.85 | 0.24 | 1.15 | 0 | 0.62 | 0.57 | 0 |
| 4.75 | 0.83 | 0.72 | 1.11 | 0.53 | 0.71 | 1.18 | 0 | 0.53 | 0.85 | 0 |
| 4.85 | 0.78 | 0.55 | 1.17 | 0.47 | 0.54 | 1.22 | 0 | 0.43 | 1.32 | 0 |
| 4.95 | 0.74 | 0.48 | 1.18 | 0.35 | 0.88 | 1.33 | 0 | 0.44 | 1.53 | 0 |
| 5.05 | 0.72 | 0.41 | 1.12 | 0.27 | 1.20 | 1.31 | 0 | 0.50 | 1.74 | 0 |
| 5.15 | 0.73 | 0.33 | 1.06 | 0.30 | 0.95 | 1.26 | 0 | 0.59 | 1.73 | 0 |
| 5.25 | 0.74 | 0.32 | 1.08 | 0.20 | 1.25 | 1.30 | 0 | 0.62 | 1.56 | 0 |
| 5.35 | 0.66 | 0.37 | 1.03 | 0.18 | 1.26 | 1.32 | 0.03 | 0.61 | 1.56 | 0 |
| 5.45 | 0.66 | 0.44 | 1.01 | 0.16 | 1.00 | 1.42 | 0 | 0.59 | 1.32 | 0 |
| 5.55 | 0.56 | 0.33 | 1.05 | 0.22 | 1.10 | 1.42 | 0.11 | 0.59 | 1.13 | 0 |
| 5.65 | 0.67 | 0.36 | 1.08 | 0.24 | 0.99 | 1.51 | 0.21 | 0.59 | 1.06 | 0 |
| 5.75 | 0.50 | 0.48 | 1.15 | 0.28 | 0.94 | 1.45 | 0.52 | 0.60 | 1.15 | 0 |
| 5.85 | 0.60 | 0.53 | 1.23 | 0.24 | 1.09 | 1.45 | 0.87 | 0.58 | 1.23 | 0 |
| 5.95 | 0.65 | 0.48 | 1.23 | 0.24 | 1.08 | 1.37 | 1.35 | 0.63 | 1.44 | 0.05 |

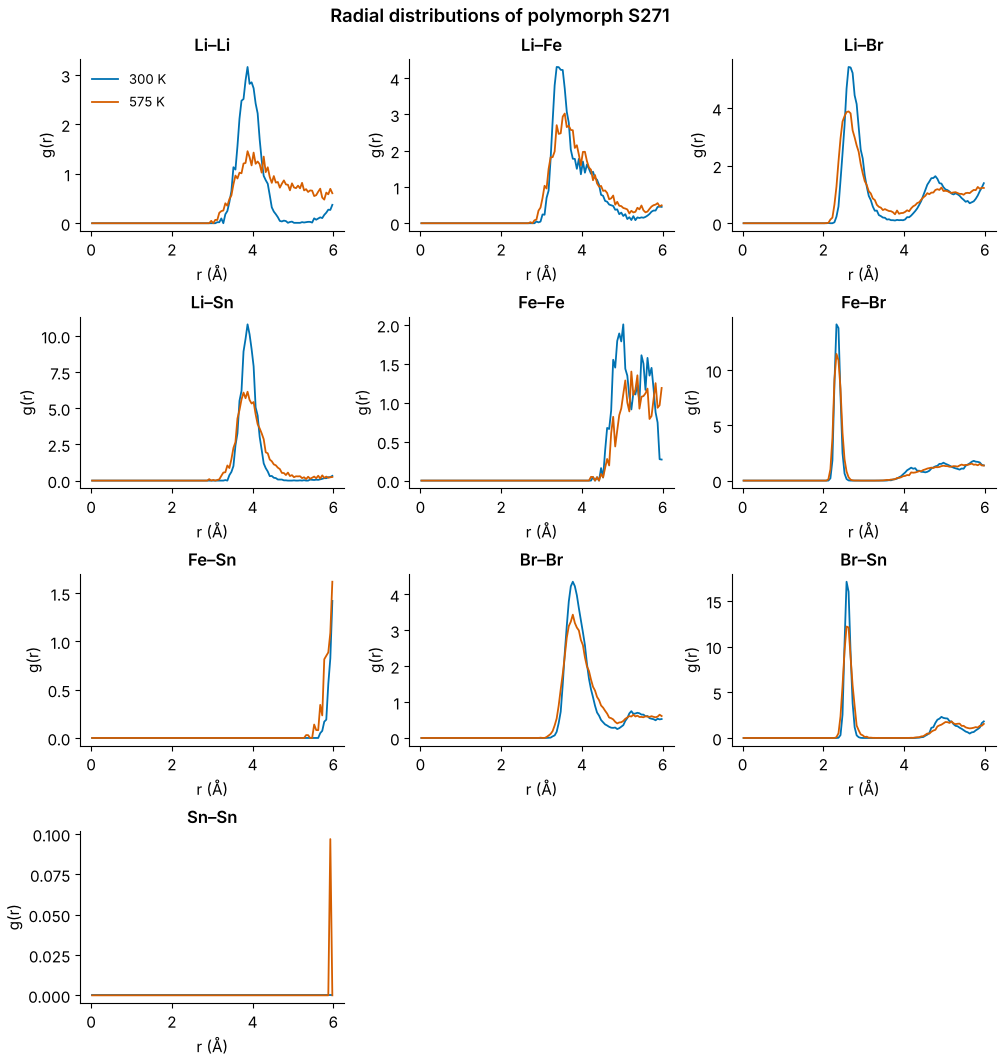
The radial distribution of each pair of elements in polymorph S271, at 300 and 575 K.

The number of neighbours is the integral of 4πr²ρ g(r) out to the minimum after the first peak, on the finer steps. A peak under 0.8 doesn't count, and a pair is left out unless g(r), smoothed, then falls to under 1 and under 0.6 of the peak within the range gathered.

| T (K) | Pair | Peak (Å) | Height | Minimum (Å) | Of the second round the first | Of the first round the second |
| --- | --- | --- | --- | --- | --- | --- |
| 300 | Li–Li | 3.88 | 3.2 | 5.15 | 2.50 | 2.50 |
| 375 | Li–Li | 3.93 | 2.8 | 5.30 | 2.52 | 2.52 |
| 450 | Li–Li | 3.98 | 2.1 | 5.65 | 2.85 | 2.85 |
| 500 | Li–Li | 3.83 | 2.1 | 5.50 | 2.73 | 2.73 |
| 575 | Li–Li | 3.88 | 1.5 | 5.80 | 3.44 | 3.44 |
| 300 | Li–Fe | 3.38 | 4.3 | 5.25 | 1.98 | 3.96 |
| 375 | Li–Fe | 3.48 | 4.5 | 5.25 | 1.97 | 3.94 |
| 450 | Li–Fe | 3.48 | 4.1 | 5.60 | 2.04 | 4.08 |
| 500 | Li–Fe | 3.43 | 3.6 | 5.45 | 2.00 | 3.99 |
| 575 | Li–Fe | 3.58 | 3.0 | 5.25 | 1.94 | 3.88 |
| 300 | Li–Br | 2.62 | 5.4 | 3.80 | 5.96 | 1.70 |
| 375 | Li–Br | 2.62 | 5.1 | 3.80 | 5.95 | 1.70 |
| 450 | Li–Br | 2.62 | 4.6 | 3.85 | 5.91 | 1.69 |
| 500 | Li–Br | 2.62 | 4.3 | 3.95 | 5.98 | 1.71 |
| 575 | Li–Br | 2.62 | 3.9 | 3.90 | 5.81 | 1.66 |
| 300 | Li–Sn | 3.88 | 10.8 | 5.00 | 1.50 | 5.99 |
| 375 | Li–Sn | 3.83 | 9.3 | 5.05 | 1.50 | 5.98 |
| 450 | Li–Sn | 3.83 | 8.4 | 5.15 | 1.47 | 5.88 |
| 500 | Li–Sn | 3.93 | 7.9 | 5.35 | 1.49 | 5.95 |
| 575 | Li–Sn | 3.88 | 6.1 | 5.35 | 1.44 | 5.77 |
| 300 | Fe–Br | 2.33 | 14.1 | 2.80 | 4.00 | 0.57 |
| 375 | Fe–Br | 2.38 | 13.5 | 2.85 | 4.00 | 0.57 |
| 450 | Fe–Br | 2.33 | 12.8 | 2.90 | 4.00 | 0.57 |
| 500 | Fe–Br | 2.33 | 12.7 | 2.90 | 4.00 | 0.57 |
| 575 | Fe–Br | 2.33 | 11.5 | 3.05 | 4.00 | 0.57 |
| 300 | Br–Br | 3.78 | 4.4 | 4.90 | 11.83 | 11.83 |
| 375 | Br–Br | 3.78 | 4.1 | 4.85 | 11.70 | 11.70 |
| 450 | Br–Br | 3.83 | 3.8 | 4.90 | 11.64 | 11.64 |
| 500 | Br–Br | 3.78 | 3.6 | 4.90 | 11.67 | 11.67 |
| 575 | Br–Br | 3.78 | 3.4 | 4.95 | 11.64 | 11.64 |
| 300 | Br–Sn | 2.58 | 17.1 | 3.10 | 0.43 | 6.00 |
| 375 | Br–Sn | 2.58 | 15.5 | 3.20 | 0.43 | 6.00 |
| 450 | Br–Sn | 2.58 | 14.5 | 3.20 | 0.43 | 6.00 |
| 500 | Br–Sn | 2.62 | 13.8 | 3.40 | 0.43 | 6.00 |
| 575 | Br–Sn | 2.58 | 12.2 | 3.55 | 0.43 | 6.00 |

### Vibrational spectra

Each element's spectrum is the power of the Fourier transform of its velocities, in overlapping windows of 4 ps, with the frequencies corrected for the time step. For comparison the 756 harmonic modes of the same box were found at 0 K by finite displacements, up to 9.8 THz, and none is imaginary beyond 0.3i THz. The difference between the two is from expansion and anharmonic motion.

The spectrum of Li in 1/THz, smoothed by a Gaussian of σ = 0.15 THz, up to 11.1 THz and without the empty rows:

| THz | Harmonic | 300 K | 375 K | 450 K | 500 K | 575 K |
| --- | --- | --- | --- | --- | --- | --- |
| 0.12 | 0.001 | 0.001 | 0.003 | 0.005 | 0.007 | 0.016 |
| 0.38 | 0.002 | 0.005 | 0.007 | 0.012 | 0.015 | 0.024 |
| 0.62 | 0.005 | 0.011 | 0.013 | 0.020 | 0.025 | 0.033 |
| 0.88 | 0.007 | 0.017 | 0.018 | 0.028 | 0.033 | 0.040 |
| 1.12 | 0.011 | 0.022 | 0.024 | 0.033 | 0.037 | 0.044 |
| 1.38 | 0.015 | 0.025 | 0.028 | 0.035 | 0.040 | 0.045 |
| 1.62 | 0.016 | 0.026 | 0.029 | 0.037 | 0.042 | 0.048 |
| 1.88 | 0.014 | 0.029 | 0.032 | 0.042 | 0.045 | 0.054 |
| 2.12 | 0.015 | 0.036 | 0.040 | 0.050 | 0.053 | 0.061 |
| 2.38 | 0.022 | 0.042 | 0.046 | 0.056 | 0.060 | 0.065 |
| 2.62 | 0.019 | 0.044 | 0.047 | 0.060 | 0.065 | 0.066 |
| 2.88 | 0.018 | 0.052 | 0.056 | 0.068 | 0.070 | 0.069 |
| 3.12 | 0.033 | 0.066 | 0.070 | 0.077 | 0.078 | 0.071 |
| 3.38 | 0.040 | 0.073 | 0.076 | 0.082 | 0.083 | 0.072 |
| 3.62 | 0.020 | 0.081 | 0.081 | 0.088 | 0.089 | 0.076 |
| 3.88 | 0.069 | 0.098 | 0.093 | 0.101 | 0.100 | 0.082 |
| 4.12 | 0.180 | 0.111 | 0.107 | 0.110 | 0.106 | 0.091 |
| 4.38 | 0.196 | 0.120 | 0.120 | 0.115 | 0.111 | 0.098 |
| 4.62 | 0.105 | 0.140 | 0.136 | 0.121 | 0.120 | 0.105 |
| 4.88 | 0.216 | 0.159 | 0.149 | 0.130 | 0.130 | 0.114 |
| 5.12 | 0.305 | 0.165 | 0.153 | 0.144 | 0.136 | 0.124 |
| 5.38 | 0.258 | 0.172 | 0.154 | 0.150 | 0.137 | 0.131 |
| 5.62 | 0.187 | 0.171 | 0.153 | 0.143 | 0.134 | 0.129 |
| 5.88 | 0.082 | 0.155 | 0.147 | 0.132 | 0.126 | 0.122 |
| 6.12 | 0.102 | 0.140 | 0.137 | 0.123 | 0.116 | 0.120 |
| 6.38 | 0.149 | 0.128 | 0.132 | 0.119 | 0.109 | 0.118 |
| 6.62 | 0.168 | 0.118 | 0.127 | 0.114 | 0.110 | 0.117 |
| 6.88 | 0.156 | 0.115 | 0.123 | 0.112 | 0.112 | 0.114 |
| 7.12 | 0.117 | 0.120 | 0.124 | 0.114 | 0.113 | 0.110 |
| 7.38 | 0.162 | 0.126 | 0.130 | 0.119 | 0.114 | 0.109 |
| 7.62 | 0.214 | 0.129 | 0.135 | 0.121 | 0.116 | 0.112 |
| 7.88 | 0.198 | 0.132 | 0.134 | 0.120 | 0.117 | 0.113 |
| 8.12 | 0.149 | 0.132 | 0.127 | 0.118 | 0.117 | 0.108 |
| 8.38 | 0.181 | 0.128 | 0.119 | 0.114 | 0.112 | 0.102 |
| 8.62 | 0.133 | 0.120 | 0.113 | 0.109 | 0.105 | 0.101 |
| 8.88 | 0.121 | 0.111 | 0.108 | 0.106 | 0.104 | 0.101 |
| 9.12 | 0.081 | 0.106 | 0.104 | 0.102 | 0.100 | 0.097 |
| 9.38 | 0.083 | 0.101 | 0.100 | 0.093 | 0.091 | 0.091 |
| 9.62 | 0.095 | 0.092 | 0.090 | 0.082 | 0.082 | 0.084 |
| 9.88 | 0.050 | 0.077 | 0.075 | 0.072 | 0.073 | 0.075 |
| 10.12 | 0.004 | 0.060 | 0.059 | 0.060 | 0.065 | 0.065 |
| 10.38 | 0.000 | 0.045 | 0.046 | 0.051 | 0.055 | 0.056 |
| 10.62 | 0.000 | 0.033 | 0.036 | 0.042 | 0.045 | 0.047 |
| 10.88 | 0.000 | 0.025 | 0.029 | 0.035 | 0.038 | 0.041 |
| 11.12 | 0.000 | 0.021 | 0.023 | 0.029 | 0.032 | 0.037 |

The spectrum of Fe in 1/THz, smoothed by a Gaussian of σ = 0.15 THz, up to 11.1 THz and without the empty rows:

| THz | Harmonic | 300 K | 375 K | 450 K | 500 K | 575 K |
| --- | --- | --- | --- | --- | --- | --- |
| 0.12 | 0.011 | 0.008 | 0.012 | 0.012 | 0.012 | 0.015 |
| 0.38 | 0.014 | 0.039 | 0.042 | 0.047 | 0.049 | 0.054 |
| 0.62 | 0.066 | 0.086 | 0.082 | 0.097 | 0.094 | 0.100 |
| 0.88 | 0.112 | 0.106 | 0.105 | 0.126 | 0.112 | 0.127 |
| 1.12 | 0.110 | 0.113 | 0.120 | 0.133 | 0.124 | 0.136 |
| 1.38 | 0.136 | 0.134 | 0.135 | 0.125 | 0.135 | 0.125 |
| 1.62 | 0.155 | 0.130 | 0.119 | 0.098 | 0.110 | 0.091 |
| 1.88 | 0.146 | 0.091 | 0.082 | 0.070 | 0.074 | 0.064 |
| 2.12 | 0.080 | 0.076 | 0.079 | 0.078 | 0.080 | 0.079 |
| 2.38 | 0.114 | 0.103 | 0.111 | 0.116 | 0.122 | 0.131 |
| 2.62 | 0.104 | 0.121 | 0.125 | 0.138 | 0.141 | 0.158 |
| 2.88 | 0.094 | 0.133 | 0.124 | 0.133 | 0.129 | 0.126 |
| 3.12 | 0.140 | 0.109 | 0.098 | 0.098 | 0.094 | 0.079 |
| 3.38 | 0.060 | 0.050 | 0.049 | 0.048 | 0.047 | 0.044 |
| 3.62 | 0.011 | 0.018 | 0.019 | 0.021 | 0.021 | 0.024 |
| 3.88 | 0.002 | 0.010 | 0.010 | 0.012 | 0.011 | 0.014 |
| 4.12 | 0.004 | 0.007 | 0.008 | 0.009 | 0.009 | 0.010 |
| 4.38 | 0.006 | 0.007 | 0.007 | 0.008 | 0.008 | 0.008 |
| 4.62 | 0.004 | 0.008 | 0.008 | 0.008 | 0.008 | 0.008 |
| 4.88 | 0.010 | 0.009 | 0.009 | 0.009 | 0.009 | 0.009 |
| 5.12 | 0.015 | 0.011 | 0.010 | 0.010 | 0.010 | 0.010 |
| 5.38 | 0.024 | 0.014 | 0.011 | 0.012 | 0.012 | 0.013 |
| 5.62 | 0.022 | 0.015 | 0.013 | 0.014 | 0.015 | 0.017 |
| 5.88 | 0.009 | 0.017 | 0.016 | 0.017 | 0.017 | 0.020 |
| 6.12 | 0.010 | 0.019 | 0.018 | 0.019 | 0.020 | 0.021 |
| 6.38 | 0.015 | 0.021 | 0.023 | 0.023 | 0.023 | 0.026 |
| 6.62 | 0.029 | 0.026 | 0.029 | 0.029 | 0.029 | 0.033 |
| 6.88 | 0.033 | 0.034 | 0.036 | 0.041 | 0.037 | 0.042 |
| 7.12 | 0.023 | 0.046 | 0.047 | 0.061 | 0.049 | 0.059 |
| 7.38 | 0.036 | 0.064 | 0.063 | 0.085 | 0.071 | 0.083 |
| 7.62 | 0.048 | 0.098 | 0.089 | 0.113 | 0.109 | 0.119 |
| 7.88 | 0.072 | 0.153 | 0.129 | 0.150 | 0.154 | 0.160 |
| 8.12 | 0.149 | 0.193 | 0.175 | 0.185 | 0.192 | 0.203 |
| 8.38 | 0.239 | 0.201 | 0.214 | 0.215 | 0.224 | 0.243 |
| 8.62 | 0.215 | 0.218 | 0.248 | 0.253 | 0.258 | 0.263 |
| 8.88 | 0.147 | 0.250 | 0.281 | 0.276 | 0.279 | 0.263 |
| 9.12 | 0.175 | 0.278 | 0.309 | 0.270 | 0.271 | 0.252 |
| 9.38 | 0.411 | 0.301 | 0.315 | 0.246 | 0.243 | 0.228 |
| 9.62 | 0.551 | 0.282 | 0.260 | 0.203 | 0.200 | 0.178 |
| 9.88 | 0.357 | 0.187 | 0.158 | 0.140 | 0.142 | 0.118 |
| 10.12 | 0.033 | 0.087 | 0.076 | 0.082 | 0.084 | 0.069 |
| 10.38 | 0.000 | 0.037 | 0.036 | 0.045 | 0.045 | 0.040 |
| 10.62 | 0.000 | 0.018 | 0.019 | 0.026 | 0.026 | 0.025 |
| 10.88 | 0.000 | 0.011 | 0.012 | 0.016 | 0.017 | 0.017 |
| 11.12 | 0.000 | 0.008 | 0.009 | 0.011 | 0.012 | 0.012 |

The spectrum of Br in 1/THz, smoothed by a Gaussian of σ = 0.15 THz, up to 11.1 THz and without the empty rows:

| THz | Harmonic | 300 K | 375 K | 450 K | 500 K | 575 K |
| --- | --- | --- | --- | --- | --- | --- |
| 0.12 | 0.017 | 0.012 | 0.021 | 0.021 | 0.021 | 0.025 |
| 0.38 | 0.020 | 0.055 | 0.068 | 0.075 | 0.079 | 0.090 |
| 0.62 | 0.080 | 0.131 | 0.136 | 0.165 | 0.166 | 0.190 |
| 0.88 | 0.151 | 0.205 | 0.209 | 0.252 | 0.242 | 0.279 |
| 1.12 | 0.218 | 0.266 | 0.273 | 0.303 | 0.298 | 0.320 |
| 1.38 | 0.291 | 0.305 | 0.304 | 0.298 | 0.310 | 0.289 |
| 1.62 | 0.309 | 0.288 | 0.273 | 0.238 | 0.250 | 0.222 |
| 1.88 | 0.291 | 0.231 | 0.216 | 0.197 | 0.199 | 0.203 |
| 2.12 | 0.244 | 0.224 | 0.227 | 0.226 | 0.230 | 0.236 |
| 2.38 | 0.288 | 0.254 | 0.264 | 0.253 | 0.261 | 0.255 |
| 2.62 | 0.267 | 0.241 | 0.243 | 0.238 | 0.241 | 0.247 |
| 2.88 | 0.194 | 0.242 | 0.231 | 0.237 | 0.231 | 0.231 |
| 3.12 | 0.284 | 0.258 | 0.247 | 0.244 | 0.233 | 0.209 |
| 3.38 | 0.292 | 0.212 | 0.210 | 0.200 | 0.188 | 0.165 |
| 3.62 | 0.146 | 0.123 | 0.123 | 0.123 | 0.119 | 0.111 |
| 3.88 | 0.027 | 0.065 | 0.066 | 0.075 | 0.076 | 0.075 |
| 4.12 | 0.045 | 0.058 | 0.056 | 0.062 | 0.062 | 0.059 |
| 4.38 | 0.075 | 0.055 | 0.052 | 0.052 | 0.049 | 0.048 |
| 4.62 | 0.038 | 0.043 | 0.040 | 0.038 | 0.038 | 0.039 |
| 4.88 | 0.033 | 0.031 | 0.031 | 0.031 | 0.034 | 0.035 |
| 5.12 | 0.020 | 0.030 | 0.033 | 0.035 | 0.039 | 0.042 |
| 5.38 | 0.026 | 0.052 | 0.060 | 0.055 | 0.059 | 0.061 |
| 5.62 | 0.072 | 0.084 | 0.090 | 0.080 | 0.083 | 0.082 |
| 5.88 | 0.113 | 0.107 | 0.104 | 0.091 | 0.095 | 0.086 |
| 6.12 | 0.138 | 0.090 | 0.082 | 0.071 | 0.072 | 0.063 |
| 6.38 | 0.043 | 0.045 | 0.042 | 0.041 | 0.038 | 0.038 |
| 6.62 | 0.025 | 0.024 | 0.024 | 0.027 | 0.025 | 0.027 |
| 6.88 | 0.017 | 0.019 | 0.019 | 0.021 | 0.020 | 0.022 |
| 7.12 | 0.008 | 0.016 | 0.016 | 0.018 | 0.016 | 0.019 |
| 7.38 | 0.010 | 0.015 | 0.014 | 0.017 | 0.015 | 0.017 |
| 7.62 | 0.013 | 0.015 | 0.015 | 0.016 | 0.016 | 0.018 |
| 7.88 | 0.015 | 0.018 | 0.017 | 0.017 | 0.018 | 0.019 |
| 8.12 | 0.018 | 0.020 | 0.019 | 0.019 | 0.019 | 0.020 |
| 8.38 | 0.024 | 0.019 | 0.020 | 0.020 | 0.020 | 0.021 |
| 8.62 | 0.020 | 0.019 | 0.022 | 0.021 | 0.021 | 0.021 |
| 8.88 | 0.013 | 0.020 | 0.023 | 0.021 | 0.021 | 0.020 |
| 9.12 | 0.013 | 0.021 | 0.024 | 0.020 | 0.019 | 0.019 |
| 9.38 | 0.028 | 0.022 | 0.023 | 0.018 | 0.017 | 0.017 |
| 9.62 | 0.036 | 0.020 | 0.019 | 0.015 | 0.014 | 0.013 |
| 9.88 | 0.023 | 0.013 | 0.012 | 0.010 | 0.010 | 0.009 |
| 10.12 | 0.002 | 0.007 | 0.006 | 0.006 | 0.006 | 0.006 |
| 10.38 | 0.000 | 0.003 | 0.003 | 0.004 | 0.004 | 0.004 |
| 10.62 | 0.000 | 0.002 | 0.002 | 0.003 | 0.003 | 0.003 |
| 10.88 | 0.000 | 0.001 | 0.001 | 0.002 | 0.002 | 0.002 |
| 11.12 | 0.000 | 0.001 | 0.001 | 0.001 | 0.001 | 0.002 |

The spectrum of Sn in 1/THz, smoothed by a Gaussian of σ = 0.15 THz, up to 11.1 THz and without the empty rows:

| THz | Harmonic | 300 K | 375 K | 450 K | 500 K | 575 K |
| --- | --- | --- | --- | --- | --- | --- |
| 0.12 | 0.026 | 0.011 | 0.031 | 0.024 | 0.022 | 0.019 |
| 0.38 | 0.025 | 0.040 | 0.068 | 0.059 | 0.066 | 0.061 |
| 0.62 | 0.063 | 0.092 | 0.100 | 0.110 | 0.115 | 0.124 |
| 0.88 | 0.104 | 0.152 | 0.149 | 0.162 | 0.151 | 0.181 |
| 1.12 | 0.166 | 0.198 | 0.198 | 0.193 | 0.192 | 0.216 |
| 1.38 | 0.237 | 0.215 | 0.212 | 0.193 | 0.209 | 0.193 |
| 1.62 | 0.251 | 0.172 | 0.165 | 0.139 | 0.150 | 0.123 |
| 1.88 | 0.148 | 0.095 | 0.092 | 0.076 | 0.082 | 0.075 |
| 2.12 | 0.063 | 0.061 | 0.064 | 0.062 | 0.067 | 0.069 |
| 2.38 | 0.054 | 0.067 | 0.066 | 0.071 | 0.076 | 0.086 |
| 2.62 | 0.050 | 0.076 | 0.079 | 0.089 | 0.092 | 0.118 |
| 2.88 | 0.061 | 0.116 | 0.126 | 0.142 | 0.145 | 0.172 |
| 3.12 | 0.195 | 0.211 | 0.203 | 0.231 | 0.224 | 0.220 |
| 3.38 | 0.359 | 0.252 | 0.237 | 0.258 | 0.232 | 0.210 |
| 3.62 | 0.209 | 0.164 | 0.163 | 0.165 | 0.145 | 0.137 |
| 3.88 | 0.022 | 0.058 | 0.061 | 0.061 | 0.061 | 0.063 |
| 4.12 | 0.005 | 0.019 | 0.021 | 0.023 | 0.026 | 0.030 |
| 4.38 | 0.007 | 0.010 | 0.012 | 0.016 | 0.018 | 0.023 |
| 4.62 | 0.001 | 0.010 | 0.015 | 0.018 | 0.023 | 0.027 |
| 4.88 | 0.003 | 0.018 | 0.025 | 0.027 | 0.036 | 0.037 |
| 5.12 | 0.015 | 0.036 | 0.044 | 0.045 | 0.055 | 0.055 |
| 5.38 | 0.053 | 0.070 | 0.074 | 0.076 | 0.082 | 0.082 |
| 5.62 | 0.088 | 0.115 | 0.112 | 0.116 | 0.126 | 0.112 |
| 5.88 | 0.140 | 0.161 | 0.154 | 0.160 | 0.175 | 0.138 |
| 6.12 | 0.233 | 0.202 | 0.190 | 0.201 | 0.203 | 0.165 |
| 6.38 | 0.216 | 0.225 | 0.209 | 0.229 | 0.210 | 0.192 |
| 6.62 | 0.243 | 0.220 | 0.208 | 0.227 | 0.199 | 0.202 |
| 6.88 | 0.156 | 0.195 | 0.190 | 0.187 | 0.175 | 0.181 |
| 7.12 | 0.076 | 0.163 | 0.155 | 0.142 | 0.137 | 0.148 |
| 7.38 | 0.091 | 0.127 | 0.119 | 0.107 | 0.101 | 0.116 |
| 7.62 | 0.128 | 0.096 | 0.095 | 0.077 | 0.079 | 0.086 |
| 7.88 | 0.177 | 0.074 | 0.076 | 0.058 | 0.062 | 0.068 |
| 8.12 | 0.106 | 0.060 | 0.061 | 0.048 | 0.051 | 0.053 |
| 8.38 | 0.093 | 0.049 | 0.045 | 0.038 | 0.040 | 0.038 |
| 8.62 | 0.053 | 0.036 | 0.034 | 0.029 | 0.030 | 0.029 |
| 8.88 | 0.026 | 0.026 | 0.026 | 0.023 | 0.023 | 0.024 |
| 9.12 | 0.011 | 0.020 | 0.020 | 0.019 | 0.019 | 0.020 |
| 9.38 | 0.008 | 0.016 | 0.016 | 0.015 | 0.015 | 0.016 |
| 9.62 | 0.011 | 0.013 | 0.014 | 0.012 | 0.013 | 0.013 |
| 9.88 | 0.009 | 0.011 | 0.012 | 0.010 | 0.012 | 0.011 |
| 10.12 | 0.001 | 0.009 | 0.010 | 0.009 | 0.010 | 0.009 |
| 10.38 | 0.000 | 0.007 | 0.008 | 0.008 | 0.008 | 0.007 |
| 10.62 | 0.000 | 0.006 | 0.006 | 0.006 | 0.006 | 0.006 |
| 10.88 | 0.000 | 0.004 | 0.004 | 0.005 | 0.005 | 0.005 |
| 11.12 | 0.000 | 0.004 | 0.003 | 0.004 | 0.004 | 0.005 |

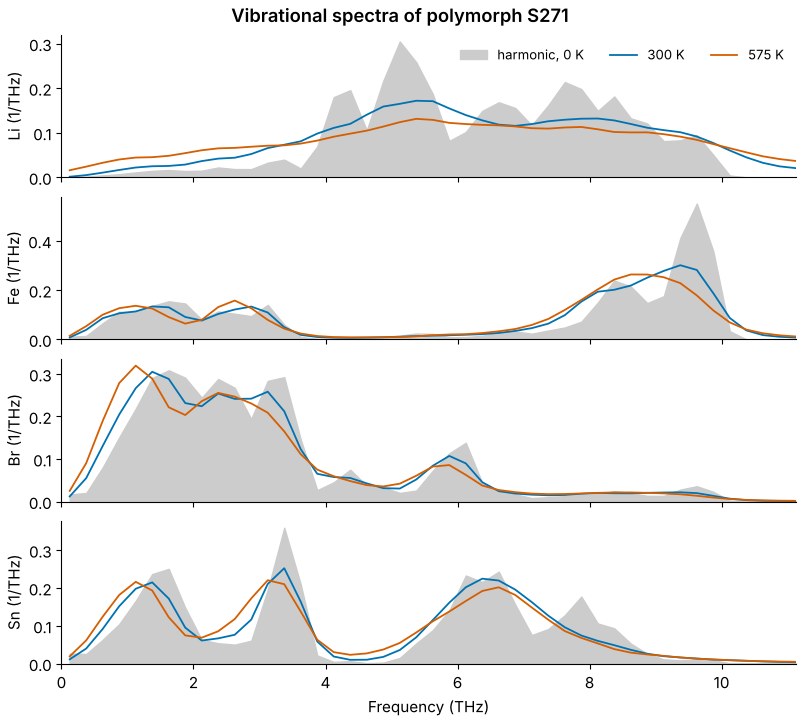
Each element's vibrational spectrum in polymorph S271, from its velocities at 300 and 575 K, over the harmonic spectrum of the same box at 0 K (grey). Each curve has an area of 1.

Each element's mean frequency is the first moment of its spectrum before smoothing, from 0.2 THz to a quarter above the highest harmonic mode. Broad tails count in it, so it can rise while the peaks fall. The table has it in THz, with the error from the scatter between parts of the run, and its change from the harmonic one.

| Element | Harmonic | 300 K | 375 K | 450 K | 500 K | 575 K |
| --- | --- | --- | --- | --- | --- | --- |
| Li | 6.34 | 6.40 ± 0.03 (+0.8%) | 6.38 ± 0.01 (+0.6%) | 6.28 ± 0.03 (−1.0%) | 6.25 ± 0.02 (−1.4%) | 6.25 ± 0.02 (−1.5%) |
| Fe | 6.52 | 6.45 ± 0.11 (−1.1%) | 6.47 ± 0.05 (−0.7%) | 6.34 ± 0.07 (−2.7%) | 6.35 ± 0.10 (−2.7%) | 6.26 ± 0.13 (−4.0%) |
| Br | 3.10 | 3.03 ± 0.03 (−2.2%) | 3.02 ± 0.03 (−2.7%) | 2.95 ± 0.04 (−4.9%) | 2.93 ± 0.01 (−5.4%) | 2.89 ± 0.04 (−6.7%) |
| Sn | 4.53 | 4.52 ± 0.03 (−0.1%) | 4.45 ± 0.08 (−1.8%) | 4.41 ± 0.08 (−2.5%) | 4.38 ± 0.05 (−3.2%) | 4.35 ± 0.07 (−4.0%) |

## Ion migration in Li4Fe2SnBr14, polymorph S271

Barriers to a vacancy's hops by the climbing-image nudged elastic band, and its diffusion by molecular dynamics, in a learned interatomic potential that is given the cell's charge. It asks whether any ion moves easily enough to conduct. Only single vacancies are followed. Interstitials, the cost of making a vacancy, its trapping by dopants, grain boundaries and electronic conduction are left out, and the nuclei are classical. Runs with vacancies were made only for Li, which needn't be the most mobile ion. No barrier was checked in DFT.

### The cell

The hops below are between the numbered atoms of the cell as the potential relaxed it.

Relaxed again in the learned potential, the cell has 21 atoms, with a = 6.732, b = 7.039 and c = 13.044 Å, α = 104.3°, β = 102.7° and γ = 91.7°. Its volume is 27.718 Å³ per atom, 1.7% less than in r²SCAN+rVV10. This is the smallest cell with its shortest edges, and all directions below refer to it.

(This table is printed above, under “Molecular dynamics of Li4Fe2SnBr14, polymorph S271”.)

### Hops of an Li vacancy

Taking out one Li ion leaves a cell of charge -1, by the nominal charges, and that was given to the potential. The box was 2×2×2 cells, with 168 sites and a width of 13.1 Å. All energies are differences at one charge. In P-1 the cell's 4 Li sites are of 2 kinds, with 6 distinct hops of up to 6.5 Å. All were calculated. A longer hop, or a way through another element's sites, can be easier, so the barriers below are upper bounds in that respect.

For each hop both ends were relaxed, and a band of seven images between them was relaxed with its highest image climbing to the saddle, until no nudged force was over 0.03 eV/Å. Each band follows, with the moving ion's fractional coordinates. Energies are measured from the lowest point of all the bands, which is the vacancy's lowest form and can lie between two sites. A band can settle on a ridge or fail to converge, so those that failed, and those within 0.25 eV of the highest crossing, were tried twice more from other starts. The lowest is kept.

Hop 1 takes the ion from the site of atom 2 in cell [−1 −1 0] to that of atom 1. At the highest image its neighbours are Br at 2.38, Br at 2.45, Br at 2.63, Br at 2.79, Sn at 3.12, Br at 3.67 Å. The tries that converged had saddles at 0.432, 0.431 and 0.433 eV.

| Path (Å) | x | y | z | Energy (eV) |
| --- | --- | --- | --- | --- |
| 0.00 | -0.058 | -0.175 | 0.378 | 0.078 |
| 0.52 | -0.045 | -0.142 | 0.397 | 0.107 |
| 1.05 | -0.022 | -0.088 | 0.424 | 0.223 |
| 1.58 | 0.013 | -0.025 | 0.448 | 0.379 |
| 2.12 | 0.051 | 0.040 | 0.473 | 0.431 |
| 2.69 | 0.051 | 0.083 | 0.516 | 0.397 |
| 3.27 | 0.044 | 0.116 | 0.557 | 0.247 |
| 3.84 | 0.047 | 0.151 | 0.595 | 0.116 |
| 4.40 | 0.056 | 0.176 | 0.622 | 0.078 |

Hop 2 takes the ion from the site of atom 4 in cell [1 0 0] to that of atom 2. At the highest image its neighbours are Br at 2.40, Br at 2.48, Br at 2.60, Br at 2.79, Sn at 3.12, Fe at 3.81 Å. The tries that converged had saddles at 0.459, 0.414 and 0.414 eV.

| Path (Å) | x | y | z | Energy (eV) |
| --- | --- | --- | --- | --- |
| 0.00 | 1.357 | 0.623 | 0.227 | 0.078 |
| 0.70 | 1.334 | 0.600 | 0.255 | 0.108 |
| 1.39 | 1.299 | 0.604 | 0.290 | 0.241 |
| 2.07 | 1.255 | 0.635 | 0.327 | 0.402 |
| 2.74 | 1.195 | 0.667 | 0.358 | 0.414 |
| 3.32 | 1.120 | 0.698 | 0.357 | 0.368 |
| 3.89 | 1.048 | 0.731 | 0.354 | 0.202 |
| 4.47 | 0.987 | 0.767 | 0.358 | 0.050 |
| 5.05 | 0.948 | 0.802 | 0.364 | 0.000 |

Hop 3 takes the ion from the site of atom 3 in cell [0 0 0] to that of atom 1. At the highest image its neighbours are Br at 2.40, Br at 2.50, Br at 2.54, Br at 2.87, Sn at 3.14, Fe at 3.48 Å. The tries that converged had saddles at 0.359, 0.360 and 0.360 eV.

| Path (Å) | x | y | z | Energy (eV) |
| --- | --- | --- | --- | --- |
| 0.00 | 0.611 | 0.368 | 0.774 | 0.078 |
| 0.66 | 0.556 | 0.327 | 0.763 | 0.121 |
| 1.32 | 0.493 | 0.262 | 0.745 | 0.280 |
| 1.98 | 0.431 | 0.189 | 0.723 | 0.359 |
| 2.57 | 0.366 | 0.140 | 0.707 | 0.356 |
| 3.17 | 0.285 | 0.162 | 0.692 | 0.341 |
| 3.78 | 0.200 | 0.177 | 0.677 | 0.190 |
| 4.40 | 0.122 | 0.188 | 0.659 | 0.032 |
| 5.02 | 0.078 | 0.193 | 0.642 | 0.001 |

Hop 4 takes the ion from the site of atom 4 in cell [0 0 1] to that of atom 3. At the highest image its neighbours are Br at 2.56, Br at 2.57, Fe at 2.77, Fe at 2.78, Br at 2.83, Br at 2.90 Å. The tries that converged had saddles at 0.659, 0.661 and 0.660 eV.

| Path (Å) | x | y | z | Energy (eV) |
| --- | --- | --- | --- | --- |
| 0.00 | 0.361 | 0.626 | 1.203 | 0.001 |
| 1.11 | 0.324 | 0.563 | 1.142 | 0.108 |
| 2.22 | 0.305 | 0.472 | 1.065 | 0.193 |
| 3.32 | 0.404 | 0.492 | 1.040 | 0.433 |
| 4.40 | 0.504 | 0.496 | 0.998 | 0.659 |
| 5.47 | 0.601 | 0.501 | 0.957 | 0.417 |
| 6.55 | 0.690 | 0.516 | 0.930 | 0.192 |
| 7.64 | 0.670 | 0.427 | 0.856 | 0.103 |
| 8.72 | 0.638 | 0.374 | 0.796 | 0.002 |

Hop 5 takes the ion from the site of atom 2 in cell [−1 0 0] to that of atom 1. At the highest image its neighbours are Br at 2.46, Br at 2.47, Br at 2.48, Br at 3.42, Fe at 3.81, Br at 3.86 Å. The tries that converged had saddles at 0.373, 0.373 and 0.373 eV.

| Path (Å) | x | y | z | Energy (eV) |
| --- | --- | --- | --- | --- |
| 0.00 | -0.061 | 0.809 | 0.367 | 0.079 |
| 0.84 | -0.047 | 0.734 | 0.398 | 0.199 |
| 1.68 | -0.040 | 0.645 | 0.428 | 0.365 |
| 2.50 | -0.038 | 0.558 | 0.457 | 0.331 |
| 3.32 | -0.008 | 0.506 | 0.497 | 0.295 |
| 4.12 | 0.037 | 0.458 | 0.536 | 0.316 |
| 4.91 | 0.039 | 0.378 | 0.565 | 0.373 |
| 5.85 | 0.046 | 0.277 | 0.598 | 0.226 |
| 6.78 | 0.063 | 0.191 | 0.633 | 0.078 |

Hop 6 takes the ion from the site of atom 4 in cell [1 0 1] to that of atom 3. At the highest image its neighbours are Br at 2.37, Br at 2.46, Br at 2.57, Fe at 2.92, Fe at 3.43, Br at 3.71 Å. The tries that converged had saddles at 0.603, 0.600 and 0.605 eV.

| Path (Å) | x | y | z | Energy (eV) |
| --- | --- | --- | --- | --- |
| 0.00 | 1.353 | 0.623 | 1.208 | 0.000 |
| 0.99 | 1.275 | 0.580 | 1.167 | 0.072 |
| 1.97 | 1.189 | 0.504 | 1.109 | 0.175 |
| 2.93 | 1.110 | 0.535 | 1.075 | 0.453 |
| 3.88 | 0.995 | 0.572 | 1.041 | 0.600 |
| 5.17 | 0.845 | 0.597 | 0.981 | 0.237 |
| 6.45 | 0.780 | 0.600 | 0.941 | 0.154 |
| 7.72 | 0.753 | 0.477 | 0.856 | 0.120 |
| 8.99 | 0.647 | 0.377 | 0.791 | 0.001 |

A hop's forward barrier is its saddle less its start, and its backward one the saddle less its end. The last column is the furthest that any other atom ends from where it began, which is large when the hop rearranges its surroundings.

| Hop | Length (Å) | Start (eV) | Saddle (eV) | End (eV) | Forward (eV) | Back (eV) | Steps | Others move (Å) |
| --- | --- | --- | --- | --- | --- | --- | --- | --- |
| 1 | 3.75 | 0.078 | 0.431 | 0.078 | 0.353 | 0.353 | 57 | 0.12 |
| 2 | 3.90 | 0.078 | 0.414 | 0.000 | 0.336 | 0.414 | 56 | 0.28 |
| 3 | 3.94 | 0.078 | 0.359 | 0.001 | 0.281 | 0.358 | 60 | 0.21 |
| 4 | 6.17 | 0.001 | 0.659 | 0.002 | 0.658 | 0.657 | 52 | 0.36 |
| 5 | 6.20 | 0.079 | 0.373 | 0.078 | 0.294 | 0.295 | 48 | 0.16 |
| 6 | 6.43 | 0.000 | 0.600 | 0.001 | 0.600 | 0.599 | 97 | 0.36 |

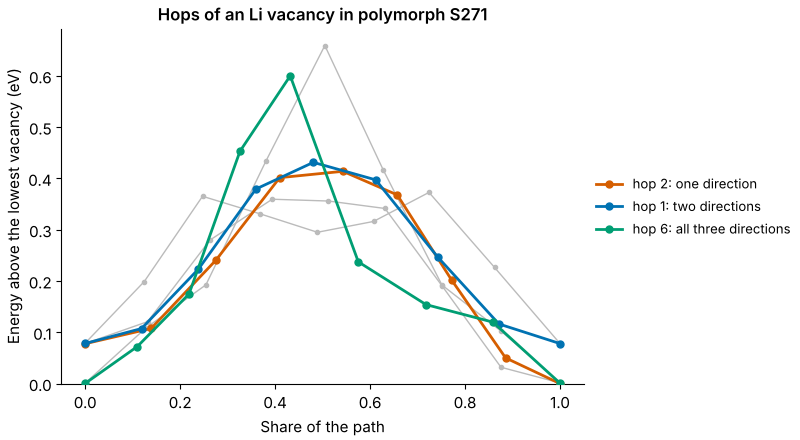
The energy along 6 hops of an Li vacancy in polymorph S271, with a point for each image of the band. The coloured ones are those that first open a way across the crystal.

The ends also give a vacancy's energy on each kind of site. Where the lowest and highest differ, the vacancy can relax in more than one way.

| Atoms | Lowest end (eV) | Highest end (eV) |
| --- | --- | --- |
| 3 and 4 | 0.000 | 0.002 |
| 1 and 2 | 0.078 | 0.079 |

An easy hop may only rattle a vacancy between two sites. So the hops and their copies under the symmetry were added in order of their saddles, until they joined a site to its own image in another cell. That saddle, measured from the lowest vacancy, is the barrier to crossing the crystal.

| Crosses | Barrier (eV) | Set by hop |
| --- | --- | --- |
| along [1 0 0] | 0.414 | 2 |
| within the (0 0 1) planes | 0.431 | 1 |
| in all three directions | 0.600 | 6 |

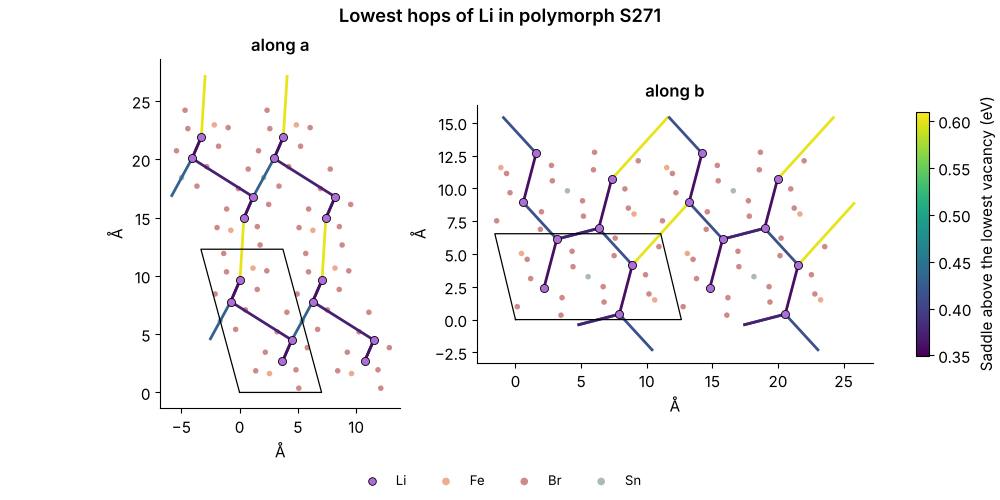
The Li sites of polymorph S271 (outlined) and the hops between them whose saddles lie at most 0.60 eV above the lowest vacancy, drawn as straight lines and coloured by that height. They cross the crystal in all three directions. The black outline is the smallest cell (a, b, c = 6.73, 7.04, 13.04 Å; α, β, γ = 104°, 103°, 92°), whose axes needn't be the conventional cell's. Hops that overlap in projection may lie at different depths.

A vacancy's strain and charge reach its images, so the limiting hops were found again in 3×3×2 cells (378 sites, 19.6 Å wide). The largest of the changes in a hop's forward barrier, its backward barrier and its saddle's height above the band's lowest point is taken as the error, or 0.01 eV if it's less.

| Hop | The band's energies in the larger box (eV) | Forward and back there (eV) | In the first box (eV) |
| --- | --- | --- | --- |
| 1 | 0.000, 0.026, 0.147, 0.303, 0.349, 0.306, 0.149, 0.028, 0.001 | 0.349, 0.348 | 0.353, 0.353 |
| 2 | 0.000, 0.019, 0.120, 0.295, 0.324, 0.310, 0.164, -0.007, -0.073 | 0.324, 0.397 | 0.336, 0.414 |
| 6 | 0.000, 0.117, 0.151, 0.257, 0.607, 0.472, 0.178, 0.063, 0.001 | 0.607, 0.606 | 0.600, 0.599 |

An Li vacancy crosses the crystal along [1 0 0] over 0.41 ± 0.02 eV, within the (0 0 1) planes over 0.43 ± 0.01 eV and in all three directions over 0.60 ± 0.01 eV. The error is the change in the limiting hop's own barrier in a larger box,
  though a way in more directions may need an earlier row's hop too, and share its error. It leaves out any change in that hop's height above the lowest vacancy, and the potential's own error.

With no vacancies put in, the molecular dynamics of the perfect crystal resolved a D for Li at 575 K. At 575 K it was 5.3 × 10⁻⁶ cm²/s, with 28 of 48 atoms beyond 2 Å and 8 beyond 6 Å. Of the other atoms 0% went beyond 2 Å.

### Hops of a Br vacancy

Taking out one Br ion leaves a cell of charge +1, by the nominal charges, and that was given to the potential. The box was 2×2×2 cells, with 168 sites and a width of 13.1 Å. All energies are differences at one charge. In P-1 the cell's 14 Br sites are of 7 kinds, with 89 distinct hops of up to 6.5 Å. The shortest, and any others needed to join the sites, were calculated, 43 in all. A longer hop, or a way through another element's sites, can be easier, so the barriers below are upper bounds in that respect.

For each hop both ends were relaxed, and a band of seven images between them was relaxed with its highest image climbing to the saddle, until no nudged force was over 0.03 eV/Å. Each band follows, with the moving ion's fractional coordinates. Energies are measured from the lowest point of all the bands, which is the vacancy's lowest form and can lie between two sites. A band can settle on a ridge or fail to converge, so those that failed, and those within 0.25 eV of the highest crossing, were tried twice more from other starts. The lowest is kept.

In hop 17 the ends merged: once they were relaxed, no atom differed by 0.5 Å between them. There is then no real hop, since the two sites share one split vacancy, and such a pair counts as joined.

Hop 1 takes the ion from the site of atom 20 in cell [0 0 0] to that of atom 15. At the highest image its neighbours are Li at 2.44, Fe at 2.63, Li at 2.99, Br at 3.35, Br at 3.42, Br at 3.72 Å.

| Path (Å) | x | y | z | Energy (eV) |
| --- | --- | --- | --- | --- |
| 0.00 | 0.725 | 0.035 | 0.686 | 0.224 |
| 0.61 | 0.729 | 0.058 | 0.699 | 0.271 |
| 1.23 | 0.752 | 0.095 | 0.725 | 0.651 |
| 1.87 | 0.793 | 0.136 | 0.763 | 1.143 |
| 2.53 | 0.824 | 0.180 | 0.802 | 1.206 |
| 3.57 | 0.833 | 0.232 | 0.866 | 1.117 |
| 4.63 | 0.838 | 0.266 | 0.918 | 0.674 |
| 5.70 | 0.832 | 0.261 | 0.943 | 0.375 |
| 6.77 | 0.848 | 0.254 | 0.963 | 0.262 |

Hop 2 takes the ion from the site of atom 19 in cell [0 1 0] to that of atom 18. At the highest image its neighbours are Sn at 2.52, Li at 2.53, Li at 3.14, Br at 3.34, Br at 3.42, Br at 3.57 Å. The tries that converged had saddles at 0.697, 0.769 and 0.696 eV.

| Path (Å) | x | y | z | Energy (eV) |
| --- | --- | --- | --- | --- |
| 0.00 | 0.788 | 1.140 | 0.438 | 0.246 |
| 0.68 | 0.776 | 1.095 | 0.429 | 0.300 |
| 1.35 | 0.757 | 1.036 | 0.416 | 0.446 |
| 2.00 | 0.726 | 0.958 | 0.401 | 0.620 |
| 2.64 | 0.689 | 0.875 | 0.392 | 0.696 |
| 3.23 | 0.664 | 0.803 | 0.397 | 0.620 |
| 3.81 | 0.644 | 0.744 | 0.407 | 0.461 |
| 4.39 | 0.632 | 0.706 | 0.418 | 0.335 |
| 4.98 | 0.628 | 0.678 | 0.427 | 0.298 |

Hop 3 takes the ion from the site of atom 18 in cell [0 0 0] to that of atom 11. At the highest image its neighbours are Sn at 2.46, Li at 3.44, Br at 3.50, Br at 3.54, Li at 3.55, Br at 3.55 Å. The tries that converged had saddles at 0.392, 0.392 and 0.394 eV.

| Path (Å) | x | y | z | Energy (eV) |
| --- | --- | --- | --- | --- |
| 0.00 | 0.585 | 0.672 | 0.411 | 0.260 |
| 0.82 | 0.574 | 0.681 | 0.404 | 0.286 |
| 1.64 | 0.565 | 0.689 | 0.398 | 0.245 |
| 2.46 | 0.502 | 0.732 | 0.365 | 0.322 |
| 3.28 | 0.426 | 0.790 | 0.338 | 0.392 |
| 4.09 | 0.349 | 0.856 | 0.322 | 0.314 |
| 4.90 | 0.290 | 0.924 | 0.316 | 0.236 |
| 5.72 | 0.279 | 0.938 | 0.314 | 0.268 |
| 6.54 | 0.273 | 0.954 | 0.313 | 0.247 |

Hop 4 takes the ion from the site of atom 12 in cell [0 0 0] to that of atom 11. At the highest image its neighbours are Sn at 2.51, Li at 2.55, Li at 3.33, Br at 3.36, Br at 3.37, Br at 3.56 Å. The tries that converged had saddles at 0.795, 0.774 and 0.793 eV.

| Path (Å) | x | y | z | Energy (eV) |
| --- | --- | --- | --- | --- |
| 0.00 | 0.201 | 0.844 | 0.550 | 0.260 |
| 0.66 | 0.196 | 0.848 | 0.529 | 0.305 |
| 1.32 | 0.195 | 0.845 | 0.498 | 0.463 |
| 1.98 | 0.201 | 0.841 | 0.458 | 0.669 |
| 2.65 | 0.213 | 0.844 | 0.413 | 0.774 |
| 3.26 | 0.226 | 0.870 | 0.377 | 0.678 |
| 3.88 | 0.239 | 0.909 | 0.348 | 0.482 |
| 4.50 | 0.249 | 0.946 | 0.330 | 0.335 |
| 5.12 | 0.251 | 0.969 | 0.320 | 0.298 |

Hop 5 takes the ion from the site of atom 16 in cell [1 0 1] to that of atom 15. At the highest image its neighbours are Fe at 2.46, Fe at 2.47, Li at 3.64, Li at 3.66, Br at 3.66, Br at 3.72 Å. The tries that converged had saddles at 0.270, 0.526 and 0.524 eV.

| Path (Å) | x | y | z | Energy (eV) |
| --- | --- | --- | --- | --- |
| 0.00 | 1.144 | 0.699 | 1.043 | 0.002 |
| 0.62 | 1.131 | 0.673 | 1.043 | 0.035 |
| 1.25 | 1.118 | 0.650 | 1.041 | 0.101 |
| 1.89 | 1.103 | 0.628 | 1.038 | 0.168 |
| 2.54 | 1.085 | 0.604 | 1.033 | 0.212 |
| 3.20 | 1.058 | 0.571 | 1.025 | 0.234 |
| 3.86 | 1.000 | 0.510 | 1.001 | 0.270 |
| 4.46 | 0.948 | 0.444 | 0.978 | 0.242 |
| 5.07 | 0.918 | 0.397 | 0.967 | 0.223 |

Hop 6 takes the ion from the site of atom 20 in cell [0 1 0] to that of atom 18. At the highest image its neighbours are Sn at 2.45, Br at 3.30, Br at 3.49, Br at 3.53, Br at 3.53, Li at 3.62 Å. The tries that converged had saddles at 0.392, 0.393 and 0.392 eV.

| Path (Å) | x | y | z | Energy (eV) |
| --- | --- | --- | --- | --- |
| 0.00 | 0.732 | 1.009 | 0.676 | 0.247 |
| 0.53 | 0.731 | 0.971 | 0.660 | 0.257 |
| 1.06 | 0.722 | 0.912 | 0.633 | 0.308 |
| 1.59 | 0.708 | 0.852 | 0.603 | 0.366 |
| 2.13 | 0.692 | 0.797 | 0.570 | 0.392 |
| 2.56 | 0.681 | 0.760 | 0.540 | 0.376 |
| 2.99 | 0.670 | 0.728 | 0.509 | 0.328 |
| 3.43 | 0.656 | 0.700 | 0.479 | 0.276 |
| 3.88 | 0.641 | 0.678 | 0.456 | 0.260 |

Hop 7 takes the ion from the site of atom 17 in cell [−1 0 0] to that of atom 9. At the highest image its neighbours are Fe at 2.35, Li at 2.66, Li at 2.89, Br at 3.61, Br at 3.73, Br at 3.77 Å. The tries that converged had saddles at 0.667, 0.664 and 0.666 eV.

| Path (Å) | x | y | z | Energy (eV) |
| --- | --- | --- | --- | --- |
| 0.00 | -0.306 | 0.703 | 0.151 | 0.116 |
| 0.96 | -0.249 | 0.668 | 0.160 | 0.190 |
| 1.92 | -0.161 | 0.610 | 0.180 | 0.403 |
| 2.87 | -0.075 | 0.544 | 0.211 | 0.544 |
| 3.80 | -0.016 | 0.500 | 0.246 | 0.664 |
| 4.42 | 0.010 | 0.488 | 0.263 | 0.588 |
| 5.01 | 0.018 | 0.469 | 0.272 | 0.491 |
| 5.59 | 0.011 | 0.445 | 0.272 | 0.354 |
| 6.16 | 0.015 | 0.428 | 0.274 | 0.313 |

Hop 8 takes the ion from the site of atom 15 in cell [0 0 0] to that of atom 14. At the highest image its neighbours are Fe at 2.36, Li at 2.58, Br at 3.60, Br at 3.60, Br at 3.67, Fe at 3.74 Å. The tries that converged had saddles at 0.650 and 0.657 eV.

| Path (Å) | x | y | z | Energy (eV) |
| --- | --- | --- | --- | --- |
| 0.00 | 0.785 | 0.266 | 0.954 | 0.316 |
| 1.30 | 0.665 | 0.274 | 0.932 | 0.449 |
| 2.59 | 0.592 | 0.298 | 0.922 | 0.650 |
| 4.22 | 0.467 | 0.322 | 0.904 | 0.238 |
| 5.84 | 0.499 | 0.327 | 0.913 | 0.369 |
| 7.48 | 0.389 | 0.282 | 0.863 | 0.406 |
| 9.13 | 0.294 | 0.230 | 0.830 | 0.223 |
| 10.80 | 0.301 | 0.232 | 0.835 | 0.379 |
| 12.47 | 0.324 | 0.254 | 0.845 | 0.177 |

Hop 9 takes the ion from the site of atom 19 in cell [0 1 0] to that of atom 11. At the highest image its neighbours are Sn at 2.47, Br at 3.37, Br at 3.51, Br at 3.52, Li at 3.62, Br at 3.66 Å. The tries that converged had saddles at 0.479, 0.476 and 0.473 eV.

| Path (Å) | x | y | z | Energy (eV) |
| --- | --- | --- | --- | --- |
| 0.00 | 0.789 | 1.158 | 0.441 | 0.263 |
| 0.57 | 0.752 | 1.148 | 0.423 | 0.293 |
| 1.12 | 0.694 | 1.136 | 0.400 | 0.371 |
| 1.67 | 0.624 | 1.125 | 0.378 | 0.449 |
| 2.21 | 0.550 | 1.110 | 0.359 | 0.473 |
| 2.83 | 0.467 | 1.078 | 0.341 | 0.446 |
| 3.45 | 0.390 | 1.038 | 0.329 | 0.388 |
| 4.06 | 0.318 | 1.002 | 0.322 | 0.323 |
| 4.66 | 0.268 | 0.979 | 0.318 | 0.298 |

Hop 10 takes the ion from the site of atom 19 in cell [0 0 0] to that of atom 7. At the highest image its neighbours are Sn at 2.45, Br at 3.19, Br at 3.44, Br at 3.52, Br at 3.56, Li at 3.70 Å. The tries that converged had saddles at 0.569, 0.565 and 0.563 eV.

| Path (Å) | x | y | z | Energy (eV) |
| --- | --- | --- | --- | --- |
| 0.00 | 0.788 | 0.156 | 0.442 | 0.248 |
| 0.55 | 0.756 | 0.183 | 0.451 | 0.290 |
| 1.10 | 0.708 | 0.220 | 0.464 | 0.407 |
| 1.64 | 0.653 | 0.254 | 0.477 | 0.522 |
| 2.19 | 0.593 | 0.285 | 0.492 | 0.563 |
| 2.77 | 0.532 | 0.311 | 0.513 | 0.526 |
| 3.35 | 0.475 | 0.327 | 0.537 | 0.431 |
| 3.94 | 0.421 | 0.332 | 0.558 | 0.329 |
| 4.52 | 0.386 | 0.332 | 0.572 | 0.298 |

Hop 11 takes the ion from the site of atom 20 in cell [0 1 0] to that of atom 13. At the highest image its neighbours are Br at 2.95, Br at 3.48, Br at 3.54, Br at 3.55, Li at 3.56, Li at 3.88 Å.

| Path (Å) | x | y | z | Energy (eV) |
| --- | --- | --- | --- | --- |
| 0.00 | 0.748 | 1.017 | 0.687 | 0.115 |
| 0.76 | 0.763 | 0.989 | 0.687 | 0.160 |
| 1.53 | 0.804 | 0.917 | 0.685 | 0.605 |
| 2.28 | 0.860 | 0.860 | 0.706 | 1.549 |
| 3.03 | 0.894 | 0.785 | 0.722 | 1.749 |
| 4.06 | 0.913 | 0.659 | 0.723 | 1.600 |
| 5.09 | 0.960 | 0.610 | 0.725 | 0.691 |
| 6.13 | 0.946 | 0.578 | 0.714 | 0.304 |
| 7.17 | 0.947 | 0.564 | 0.720 | 0.262 |

Hop 12 takes the ion from the site of atom 14 in cell [0 0 0] to that of atom 8. At the highest image its neighbours are Fe at 2.30, Li at 2.65, Br at 3.69, Br at 3.81, Br at 3.85, Br at 3.89 Å. The tries that converged had saddles at 0.551, 0.553 and 0.550 eV.

| Path (Å) | x | y | z | Energy (eV) |
| --- | --- | --- | --- | --- |
| 0.00 | 0.314 | 0.243 | 0.846 | 0.009 |
| 0.86 | 0.342 | 0.302 | 0.862 | 0.035 |
| 1.70 | 0.387 | 0.390 | 0.885 | 0.095 |
| 2.54 | 0.422 | 0.486 | 0.895 | 0.175 |
| 3.39 | 0.453 | 0.583 | 0.888 | 0.237 |
| 4.25 | 0.479 | 0.659 | 0.874 | 0.348 |
| 5.10 | 0.518 | 0.701 | 0.865 | 0.550 |
| 5.98 | 0.535 | 0.719 | 0.864 | 0.455 |
| 6.86 | 0.550 | 0.731 | 0.866 | 0.314 |

Hop 13 takes the ion from the site of atom 10 in cell [0 0 0] to that of atom 9. At the highest image its neighbours are Li at 2.45, Br at 2.86, Br at 3.51, Br at 3.60, Br at 3.96, Fe at 3.98 Å.

| Path (Å) | x | y | z | Energy (eV) |
| --- | --- | --- | --- | --- |
| 0.00 | 0.474 | 0.285 | 0.147 | 0.115 |
| 0.95 | 0.465 | 0.324 | 0.145 | 0.188 |
| 1.91 | 0.414 | 0.342 | 0.148 | 1.385 |
| 2.88 | 0.306 | 0.332 | 0.163 | 1.478 |
| 3.87 | 0.223 | 0.388 | 0.207 | 1.479 |
| 4.87 | 0.125 | 0.417 | 0.236 | 1.463 |
| 5.86 | 0.081 | 0.439 | 0.249 | 0.444 |
| 6.87 | 0.084 | 0.446 | 0.273 | 0.071 |
| 7.87 | 0.078 | 0.448 | 0.270 | 0.005 |

Hop 14 takes the ion from the site of atom 17 in cell [−1 0 0] to that of atom 16. At the highest image its neighbours are Fe at 2.35, Fe at 2.97, Br at 3.50, Br at 3.70, Br at 3.77, Br at 3.79 Å. The tries that converged had saddles at 0.628, 0.628 and 0.577 eV.

| Path (Å) | x | y | z | Energy (eV) |
| --- | --- | --- | --- | --- |
| 0.00 | -0.271 | 0.794 | 0.156 | 0.003 |
| 1.17 | -0.222 | 0.790 | 0.130 | 0.110 |
| 2.35 | -0.160 | 0.766 | 0.090 | 0.372 |
| 3.52 | -0.079 | 0.715 | 0.049 | 0.577 |
| 5.74 | 0.041 | 0.655 | 0.034 | 0.234 |
| 7.97 | 0.102 | 0.659 | 0.041 | 0.119 |
| 10.18 | 0.032 | 0.632 | 0.035 | 0.298 |
| 12.39 | 0.088 | 0.668 | 0.027 | 0.341 |
| 14.59 | 0.105 | 0.677 | 0.026 | 0.318 |

Hop 15 takes the ion from the site of atom 12 in cell [0 0 0] to that of atom 7. At the highest image its neighbours are Li at 2.39, Li at 3.40, Br at 3.54, Br at 3.60, Br at 3.76, Br at 3.95 Å.

| Path (Å) | x | y | z | Energy (eV) |
| --- | --- | --- | --- | --- |
| 0.00 | 0.202 | 0.838 | 0.559 | 0.246 |
| 0.99 | 0.219 | 0.803 | 0.559 | 0.337 |
| 1.97 | 0.242 | 0.744 | 0.554 | 0.751 |
| 2.95 | 0.240 | 0.647 | 0.546 | 1.331 |
| 3.93 | 0.274 | 0.537 | 0.550 | 1.623 |
| 4.70 | 0.322 | 0.457 | 0.555 | 1.369 |
| 5.47 | 0.363 | 0.385 | 0.558 | 0.616 |
| 6.23 | 0.377 | 0.361 | 0.571 | 0.349 |
| 7.01 | 0.382 | 0.344 | 0.578 | 0.299 |

Hop 16 takes the ion from the site of atom 11 in cell [0 −1 0] to that of atom 10. At the highest image its neighbours are Br at 2.95, Li at 3.33, Br at 3.60, Br at 3.64, Br at 3.68, Br at 3.84 Å.

| Path (Å) | x | y | z | Energy (eV) |
| --- | --- | --- | --- | --- |
| 0.00 | 0.259 | -0.023 | 0.311 | 0.007 |
| 0.98 | 0.313 | 0.020 | 0.296 | 0.173 |
| 1.95 | 0.378 | 0.097 | 0.274 | 1.156 |
| 2.91 | 0.381 | 0.164 | 0.233 | 1.711 |
| 3.62 | 0.395 | 0.224 | 0.204 | 1.618 |
| 4.35 | 0.458 | 0.251 | 0.177 | 1.491 |
| 5.06 | 0.506 | 0.278 | 0.168 | 0.829 |
| 5.78 | 0.495 | 0.268 | 0.161 | 0.294 |
| 6.49 | 0.479 | 0.263 | 0.154 | 0.262 |

Hop 18 takes the ion from the site of atom 11 in cell [0 0 0] to that of atom 9. At the highest image its neighbours are Li at 2.33, Li at 2.35, Br at 3.59, Br at 3.68, Br at 3.68, Fe at 3.86 Å. The tries that converged had saddles at 1.025, 1.022 and 1.022 eV.

| Path (Å) | x | y | z | Energy (eV) |
| --- | --- | --- | --- | --- |
| 0.00 | 0.238 | 0.953 | 0.307 | 0.113 |
| 0.93 | 0.233 | 0.915 | 0.305 | 0.132 |
| 1.85 | 0.222 | 0.847 | 0.304 | 0.281 |
| 2.79 | 0.187 | 0.734 | 0.299 | 0.740 |
| 3.75 | 0.122 | 0.621 | 0.279 | 1.022 |
| 4.59 | 0.066 | 0.568 | 0.261 | 0.808 |
| 5.45 | 0.066 | 0.515 | 0.271 | 0.396 |
| 6.33 | 0.066 | 0.484 | 0.277 | 0.288 |
| 7.21 | 0.060 | 0.471 | 0.277 | 0.262 |

Hop 19 takes the ion from the site of atom 18 in cell [0 0 0] to that of atom 10. At the highest image its neighbours are Fe at 2.37, Li at 2.54, Br at 3.45, Br at 3.55, Br at 3.57, Li at 3.59 Å. The tries that converged had saddles at 0.576, 0.575 and 0.576 eV.

| Path (Å) | x | y | z | Energy (eV) |
| --- | --- | --- | --- | --- |
| 0.00 | 0.616 | 0.659 | 0.416 | 0.010 |
| 1.60 | 0.625 | 0.666 | 0.421 | 0.123 |
| 3.20 | 0.630 | 0.667 | 0.419 | 0.227 |
| 4.80 | 0.645 | 0.650 | 0.402 | 0.366 |
| 6.41 | 0.639 | 0.637 | 0.422 | 0.186 |
| 8.00 | 0.594 | 0.580 | 0.372 | 0.425 |
| 9.58 | 0.545 | 0.490 | 0.316 | 0.575 |
| 11.25 | 0.499 | 0.362 | 0.229 | 0.408 |
| 12.92 | 0.482 | 0.259 | 0.158 | 0.244 |

Hop 20 takes the ion from the site of atom 18 in cell [0 0 0] to that of atom 7. At the highest image its neighbours are Sn at 3.46, Sn at 3.47, Br at 3.51, Br at 3.52, Br at 3.70, Br at 3.70 Å.

| Path (Å) | x | y | z | Energy (eV) |
| --- | --- | --- | --- | --- |
| 0.00 | 0.612 | 0.652 | 0.425 | 0.246 |
| 0.74 | 0.598 | 0.636 | 0.439 | 0.296 |
| 1.45 | 0.564 | 0.612 | 0.463 | 0.535 |
| 2.17 | 0.522 | 0.573 | 0.489 | 1.035 |
| 2.88 | 0.500 | 0.501 | 0.501 | 1.771 |
| 3.62 | 0.477 | 0.427 | 0.513 | 1.012 |
| 4.35 | 0.434 | 0.389 | 0.539 | 0.514 |
| 5.07 | 0.400 | 0.364 | 0.563 | 0.285 |
| 5.78 | 0.387 | 0.349 | 0.575 | 0.246 |

Hop 21 takes the ion from the site of atom 15 in cell [−1 0 −1] to that of atom 9. At the highest image its neighbours are Fe at 2.30, Li at 2.83, Li at 2.98, Br at 3.65, Br at 3.75, Br at 3.78 Å. The tries that converged had saddles at 0.528, 0.524 and 0.527 eV.

| Path (Å) | x | y | z | Energy (eV) |
| --- | --- | --- | --- | --- |
| 0.00 | -0.090 | 0.208 | 0.024 | 0.115 |
| 1.35 | -0.045 | 0.249 | 0.104 | 0.177 |
| 2.71 | -0.001 | 0.345 | 0.188 | 0.296 |
| 4.06 | 0.024 | 0.424 | 0.248 | 0.460 |
| 5.39 | 0.054 | 0.444 | 0.278 | 0.368 |
| 6.70 | 0.068 | 0.464 | 0.293 | 0.243 |
| 7.99 | 0.066 | 0.445 | 0.290 | 0.524 |
| 8.69 | 0.066 | 0.444 | 0.288 | 0.258 |
| 9.39 | 0.059 | 0.440 | 0.289 | 0.179 |

Hop 22 takes the ion from the site of atom 13 in cell [−1 0 0] to that of atom 12. At the highest image its neighbours are Sn at 2.75, Li at 2.75, Li at 3.06, Fe at 3.33, Br at 3.66, Br at 3.69 Å. The tries that converged had saddles at 0.852 and 0.851 eV.

| Path (Å) | x | y | z | Energy (eV) |
| --- | --- | --- | --- | --- |
| 0.00 | -0.050 | 0.554 | 0.718 | 0.298 |
| 1.15 | -0.010 | 0.587 | 0.692 | 0.366 |
| 2.30 | 0.063 | 0.654 | 0.668 | 0.509 |
| 3.46 | 0.137 | 0.740 | 0.655 | 0.548 |
| 4.62 | 0.182 | 0.782 | 0.630 | 0.517 |
| 5.79 | 0.223 | 0.827 | 0.589 | 0.851 |
| 6.84 | 0.220 | 0.836 | 0.574 | 0.688 |
| 7.90 | 0.216 | 0.840 | 0.566 | 0.154 |
| 8.97 | 0.208 | 0.843 | 0.559 | 0.111 |

Hop 23 takes the ion from the site of atom 18 in cell [0 0 0] to that of atom 17. At the highest image its neighbours are Li at 2.52, Li at 2.52, Fe at 2.92, Sn at 3.13, Br at 3.52, Br at 3.56 Å.

| Path (Å) | x | y | z | Energy (eV) |
| --- | --- | --- | --- | --- |
| 0.00 | 0.607 | 0.661 | 0.414 | 0.315 |
| 0.95 | 0.606 | 0.663 | 0.404 | 0.502 |
| 1.89 | 0.606 | 0.664 | 0.388 | 0.763 |
| 2.82 | 0.620 | 0.643 | 0.352 | 1.153 |
| 3.65 | 0.626 | 0.646 | 0.307 | 0.958 |
| 4.48 | 0.634 | 0.680 | 0.261 | 0.725 |
| 5.29 | 0.653 | 0.709 | 0.218 | 0.473 |
| 6.09 | 0.676 | 0.730 | 0.183 | 0.291 |
| 6.89 | 0.695 | 0.757 | 0.165 | 0.247 |

Hop 24 takes the ion from the site of atom 17 in cell [−1 0 0] to that of atom 11. At the highest image its neighbours are Li at 2.42, Li at 2.48, Br at 3.42, Fe at 3.50, Br at 3.52, Sn at 3.66 Å.

| Path (Å) | x | y | z | Energy (eV) |
| --- | --- | --- | --- | --- |
| 0.00 | -0.307 | 0.770 | 0.158 | 0.262 |
| 1.06 | -0.259 | 0.776 | 0.171 | 0.354 |
| 2.12 | -0.157 | 0.791 | 0.189 | 0.569 |
| 3.18 | -0.023 | 0.802 | 0.219 | 0.833 |
| 4.26 | 0.097 | 0.866 | 0.262 | 1.436 |
| 5.11 | 0.176 | 0.916 | 0.296 | 0.994 |
| 5.97 | 0.214 | 0.950 | 0.307 | 0.630 |
| 6.83 | 0.223 | 0.958 | 0.308 | 0.411 |
| 7.71 | 0.236 | 0.962 | 0.310 | 0.315 |

Hop 25 takes the ion from the site of atom 17 in cell [0 0 1] to that of atom 8. At the highest image its neighbours are Fe at 2.33, Li at 2.61, Br at 3.69, Br at 3.71, Br at 3.72, Br at 3.72 Å. The tries that converged had saddles at 0.545, 0.546 and 0.545 eV.

| Path (Å) | x | y | z | Energy (eV) |
| --- | --- | --- | --- | --- |
| 0.00 | 0.713 | 0.761 | 1.158 | 0.013 |
| 1.65 | 0.696 | 0.723 | 1.083 | 0.208 |
| 3.30 | 0.661 | 0.623 | 0.978 | 0.310 |
| 4.95 | 0.589 | 0.617 | 0.934 | 0.347 |
| 6.61 | 0.553 | 0.665 | 0.884 | 0.383 |
| 8.30 | 0.509 | 0.731 | 0.847 | 0.220 |
| 10.00 | 0.527 | 0.735 | 0.848 | 0.545 |
| 11.02 | 0.528 | 0.735 | 0.847 | 0.437 |
| 12.05 | 0.533 | 0.741 | 0.846 | 0.315 |

Hop 26 takes the ion from the site of atom 13 in cell [−1 0 0] to that of atom 8. At the highest image its neighbours are Fe at 2.28, Br at 3.43, Br at 3.67, Li at 3.68, Br at 3.69, Br at 3.69 Å. The tries that converged had saddles at 0.475, 0.475 and 0.475 eV.

| Path (Å) | x | y | z | Energy (eV) |
| --- | --- | --- | --- | --- |
| 0.00 | -0.067 | 0.544 | 0.727 | 0.007 |
| 1.31 | -0.052 | 0.545 | 0.739 | 0.184 |
| 2.62 | -0.039 | 0.549 | 0.749 | 0.327 |
| 3.93 | 0.011 | 0.558 | 0.766 | 0.327 |
| 5.24 | 0.071 | 0.612 | 0.759 | 0.420 |
| 6.54 | 0.178 | 0.702 | 0.779 | 0.475 |
| 7.83 | 0.324 | 0.746 | 0.798 | 0.424 |
| 9.14 | 0.452 | 0.756 | 0.815 | 0.226 |
| 10.44 | 0.542 | 0.765 | 0.835 | 0.113 |

Hop 27 takes the ion from the site of atom 12 in cell [0 0 0] to that of atom 9. At the highest image its neighbours are Li at 2.35, Li at 2.43, Br at 3.52, Br at 3.58, Br at 3.58, Br at 3.63 Å.

| Path (Å) | x | y | z | Energy (eV) |
| --- | --- | --- | --- | --- |
| 0.00 | 0.197 | 0.834 | 0.557 | 0.114 |
| 0.92 | 0.185 | 0.806 | 0.536 | 0.182 |
| 1.82 | 0.183 | 0.760 | 0.503 | 0.549 |
| 2.71 | 0.172 | 0.690 | 0.456 | 0.979 |
| 3.60 | 0.120 | 0.597 | 0.415 | 1.242 |
| 4.65 | 0.074 | 0.505 | 0.353 | 1.142 |
| 5.70 | 0.022 | 0.469 | 0.308 | 0.791 |
| 6.76 | 0.042 | 0.458 | 0.297 | 0.352 |
| 7.80 | 0.047 | 0.455 | 0.284 | 0.297 |

Hop 28 takes the ion from the site of atom 19 in cell [−1 1 0] to that of atom 12. At the highest image its neighbours are Li at 2.34, Li at 2.34, Br at 3.54, Br at 3.54, Br at 3.60, Br at 3.61 Å.

| Path (Å) | x | y | z | Energy (eV) |
| --- | --- | --- | --- | --- |
| 0.00 | -0.191 | 1.151 | 0.445 | 0.297 |
| 0.73 | -0.170 | 1.129 | 0.457 | 0.349 |
| 1.45 | -0.140 | 1.090 | 0.470 | 0.551 |
| 2.16 | -0.080 | 1.038 | 0.487 | 0.986 |
| 2.87 | 0.000 | 0.999 | 0.500 | 1.290 |
| 3.59 | 0.081 | 0.960 | 0.513 | 0.983 |
| 4.29 | 0.140 | 0.909 | 0.529 | 0.549 |
| 4.99 | 0.170 | 0.871 | 0.542 | 0.350 |
| 5.69 | 0.190 | 0.851 | 0.555 | 0.299 |

Hop 29 takes the ion from the site of atom 13 in cell [0 0 0] to that of atom 7. At the highest image its neighbours are Li at 2.38, Li at 2.47, Br at 3.50, Br at 3.55, Sn at 3.68, Br at 3.69 Å.

| Path (Å) | x | y | z | Energy (eV) |
| --- | --- | --- | --- | --- |
| 0.00 | 0.946 | 0.555 | 0.721 | 0.246 |
| 1.02 | 0.935 | 0.553 | 0.714 | 0.303 |
| 2.03 | 0.920 | 0.545 | 0.721 | 0.753 |
| 3.06 | 0.835 | 0.519 | 0.690 | 1.174 |
| 4.08 | 0.716 | 0.467 | 0.662 | 1.288 |
| 4.92 | 0.630 | 0.406 | 0.633 | 1.033 |
| 5.78 | 0.535 | 0.385 | 0.615 | 0.558 |
| 6.65 | 0.447 | 0.367 | 0.598 | 0.192 |
| 7.52 | 0.389 | 0.345 | 0.580 | 0.115 |

Hop 30 takes the ion from the site of atom 14 in cell [0 1 0] to that of atom 8. At the highest image its neighbours are Br at 2.96, Br at 3.66, Br at 3.72, Br at 3.88, Br at 3.99, Br at 4.11 Å.

| Path (Å) | x | y | z | Energy (eV) |
| --- | --- | --- | --- | --- |
| 0.00 | 0.298 | 1.237 | 0.843 | 0.012 |
| 1.12 | 0.297 | 1.257 | 0.848 | 0.045 |
| 2.24 | 0.309 | 1.257 | 0.845 | 0.872 |
| 3.35 | 0.353 | 1.177 | 0.852 | 1.483 |
| 4.48 | 0.388 | 1.036 | 0.858 | 1.615 |
| 5.59 | 0.466 | 0.914 | 0.877 | 1.674 |
| 6.70 | 0.478 | 0.770 | 0.866 | 1.445 |
| 7.82 | 0.454 | 0.676 | 0.860 | 0.462 |
| 8.93 | 0.514 | 0.675 | 0.858 | 0.314 |

Hop 31 takes the ion from the site of atom 20 in cell [−1 1 0] to that of atom 12. At the highest image its neighbours are Li at 2.33, Li at 2.50, Br at 3.49, Sn at 3.50, Br at 3.50, Br at 3.52 Å.

| Path (Å) | x | y | z | Energy (eV) |
| --- | --- | --- | --- | --- |
| 0.00 | -0.258 | 1.023 | 0.689 | 0.299 |
| 0.83 | -0.219 | 1.006 | 0.673 | 0.385 |
| 1.64 | -0.173 | 0.973 | 0.644 | 0.708 |
| 2.45 | -0.118 | 0.943 | 0.614 | 1.135 |
| 3.24 | -0.029 | 0.914 | 0.602 | 1.417 |
| 3.99 | 0.063 | 0.890 | 0.592 | 1.225 |
| 4.74 | 0.147 | 0.882 | 0.579 | 0.723 |
| 5.46 | 0.196 | 0.863 | 0.569 | 0.319 |
| 6.17 | 0.210 | 0.848 | 0.563 | 0.263 |

Hop 32 takes the ion from the site of atom 13 in cell [−1 0 0] to that of atom 7. At the highest image its neighbours are Fe at 2.36, Li at 2.47, Br at 3.39, Br at 3.48, Br at 3.58, Br at 3.85 Å. The tries that converged had saddles at 0.663, 0.663 and 0.663 eV.

| Path (Å) | x | y | z | Energy (eV) |
| --- | --- | --- | --- | --- |
| 0.00 | -0.057 | 0.554 | 0.716 | 0.248 |
| 1.63 | 0.020 | 0.520 | 0.674 | 0.437 |
| 3.27 | 0.157 | 0.447 | 0.635 | 0.663 |
| 5.02 | 0.287 | 0.405 | 0.607 | 0.460 |
| 6.76 | 0.340 | 0.372 | 0.586 | 0.176 |
| 8.51 | 0.372 | 0.367 | 0.590 | 0.287 |
| 10.27 | 0.396 | 0.345 | 0.584 | 0.424 |
| 12.05 | 0.390 | 0.346 | 0.574 | 0.218 |
| 13.83 | 0.376 | 0.344 | 0.569 | 0.112 |

Hop 33 takes the ion from the site of atom 19 in cell [0 1 0] to that of atom 17. At the highest image its neighbours are Li at 2.36, Li at 2.40, Br at 3.58, Br at 3.63, Br at 3.69, Br at 3.71 Å.

| Path (Å) | x | y | z | Energy (eV) |
| --- | --- | --- | --- | --- |
| 0.00 | 0.791 | 1.157 | 0.435 | 0.309 |
| 0.83 | 0.766 | 1.124 | 0.408 | 0.433 |
| 1.66 | 0.732 | 1.076 | 0.370 | 0.786 |
| 2.50 | 0.717 | 1.019 | 0.317 | 1.233 |
| 3.35 | 0.728 | 0.974 | 0.262 | 1.346 |
| 4.41 | 0.729 | 0.887 | 0.198 | 1.311 |
| 5.46 | 0.731 | 0.809 | 0.179 | 1.336 |
| 6.51 | 0.720 | 0.745 | 0.158 | 0.388 |
| 7.55 | 0.709 | 0.765 | 0.162 | 0.298 |

Hop 34 takes the ion from the site of atom 18 in cell [−1 0 0] to that of atom 12. At the highest image its neighbours are Li at 2.35, Li at 2.50, Br at 3.49, Br at 3.52, Br at 3.54, Sn at 3.57 Å.

| Path (Å) | x | y | z | Energy (eV) |
| --- | --- | --- | --- | --- |
| 0.00 | -0.383 | 0.654 | 0.425 | 0.297 |
| 0.77 | -0.328 | 0.679 | 0.445 | 0.379 |
| 1.53 | -0.263 | 0.715 | 0.467 | 0.709 |
| 2.29 | -0.189 | 0.749 | 0.487 | 1.141 |
| 3.03 | -0.094 | 0.749 | 0.502 | 1.385 |
| 3.78 | 0.009 | 0.763 | 0.517 | 1.220 |
| 4.52 | 0.104 | 0.791 | 0.528 | 0.834 |
| 5.25 | 0.177 | 0.821 | 0.541 | 0.313 |
| 5.97 | 0.204 | 0.839 | 0.556 | 0.247 |

Hop 35 takes the ion from the site of atom 16 in cell [0 0 1] to that of atom 14. At the highest image its neighbours are Fe at 2.25, Br at 3.34, Li at 3.55, Br at 3.55, Br at 3.69, Fe at 3.74 Å. The tries that converged had saddles at 1.041, 1.045 and 1.046 eV.

| Path (Å) | x | y | z | Energy (eV) |
| --- | --- | --- | --- | --- |
| 0.00 | 0.119 | 0.853 | 1.018 | 0.312 |
| 1.04 | 0.137 | 0.781 | 1.018 | 0.463 |
| 2.07 | 0.153 | 0.700 | 1.023 | 0.684 |
| 3.09 | 0.195 | 0.578 | 1.001 | 0.913 |
| 4.12 | 0.243 | 0.461 | 0.962 | 1.041 |
| 5.09 | 0.260 | 0.418 | 0.931 | 0.878 |
| 6.06 | 0.285 | 0.331 | 0.885 | 0.508 |
| 7.02 | 0.304 | 0.265 | 0.844 | 0.244 |
| 7.98 | 0.306 | 0.224 | 0.822 | 0.175 |

Hop 36 takes the ion from the site of atom 15 in cell [0 1 0] to that of atom 8. At the highest image its neighbours are Br at 2.75, Br at 3.43, Br at 3.68, Br at 3.72, Br at 3.73, Fe at 3.88 Å.

| Path (Å) | x | y | z | Energy (eV) |
| --- | --- | --- | --- | --- |
| 0.00 | 0.851 | 1.266 | 0.971 | 0.008 |
| 1.31 | 0.848 | 1.201 | 0.976 | 0.095 |
| 2.61 | 0.835 | 1.104 | 0.969 | 0.980 |
| 3.93 | 0.771 | 0.984 | 0.938 | 1.723 |
| 5.16 | 0.771 | 0.933 | 0.927 | 1.537 |
| 6.39 | 0.679 | 0.809 | 0.890 | 1.659 |
| 7.62 | 0.562 | 0.734 | 0.876 | 0.975 |
| 8.86 | 0.518 | 0.723 | 0.850 | 0.094 |
| 10.09 | 0.511 | 0.722 | 0.846 | 0.000 |

Hop 37 takes the ion from the site of atom 20 in cell [0 0 0] to that of atom 14. At the highest image its neighbours are Li at 2.45, Br at 2.81, Br at 3.59, Li at 3.59, Br at 3.62, Br at 3.66 Å.

| Path (Å) | x | y | z | Energy (eV) |
| --- | --- | --- | --- | --- |
| 0.00 | 0.753 | 0.020 | 0.688 | 0.311 |
| 1.03 | 0.717 | 0.052 | 0.698 | 0.418 |
| 2.06 | 0.636 | 0.085 | 0.717 | 0.776 |
| 3.10 | 0.554 | 0.131 | 0.752 | 1.780 |
| 4.15 | 0.519 | 0.184 | 0.811 | 2.109 |
| 4.99 | 0.439 | 0.231 | 0.813 | 1.680 |
| 5.83 | 0.373 | 0.280 | 0.833 | 0.569 |
| 6.67 | 0.330 | 0.274 | 0.845 | 0.356 |
| 7.51 | 0.302 | 0.254 | 0.847 | 0.261 |

Hop 38 takes the ion from the site of atom 19 in cell [0 0 0] to that of atom 10. At the highest image its neighbours are Br at 3.06, Br at 3.40, Br at 3.48, Li at 3.56, Br at 3.60, Fe at 3.65 Å.

| Path (Å) | x | y | z | Energy (eV) |
| --- | --- | --- | --- | --- |
| 0.00 | 0.798 | 0.162 | 0.440 | 0.006 |
| 0.88 | 0.766 | 0.162 | 0.415 | 0.069 |
| 1.74 | 0.711 | 0.163 | 0.360 | 0.678 |
| 2.59 | 0.706 | 0.194 | 0.311 | 1.615 |
| 3.43 | 0.669 | 0.233 | 0.261 | 1.770 |
| 4.22 | 0.656 | 0.261 | 0.232 | 1.226 |
| 5.01 | 0.581 | 0.265 | 0.201 | 0.475 |
| 5.79 | 0.511 | 0.265 | 0.169 | 0.319 |
| 6.57 | 0.477 | 0.269 | 0.150 | 0.299 |

Hop 39 takes the ion from the site of atom 9 in cell [0 0 0] to that of atom 7. At the highest image its neighbours are Br at 2.95, Li at 3.27, Br at 3.35, Br at 3.37, Br at 3.55, Li at 3.62 Å.

| Path (Å) | x | y | z | Energy (eV) |
| --- | --- | --- | --- | --- |
| 0.00 | 0.050 | 0.446 | 0.280 | 0.247 |
| 1.00 | 0.054 | 0.442 | 0.291 | 0.282 |
| 2.00 | 0.039 | 0.442 | 0.294 | 0.552 |
| 3.00 | 0.089 | 0.457 | 0.325 | 1.272 |
| 4.00 | 0.118 | 0.467 | 0.381 | 1.749 |
| 5.01 | 0.181 | 0.428 | 0.442 | 1.873 |
| 6.09 | 0.255 | 0.355 | 0.481 | 1.214 |
| 7.17 | 0.337 | 0.341 | 0.546 | 0.213 |
| 8.26 | 0.382 | 0.346 | 0.578 | 0.116 |

Hop 40 takes the ion from the site of atom 16 in cell [1 0 1] to that of atom 8. At the highest image its neighbours are Li at 2.42, Fe at 2.44, Br at 3.43, Br at 3.49, Br at 3.54, Br at 3.71 Å.

| Path (Å) | x | y | z | Energy (eV) |
| --- | --- | --- | --- | --- |
| 0.00 | 1.166 | 0.731 | 1.037 | 0.007 |
| 1.65 | 1.048 | 0.740 | 0.988 | 0.191 |
| 3.30 | 0.873 | 0.672 | 0.921 | 0.433 |
| 4.95 | 0.766 | 0.639 | 0.900 | 0.600 |
| 6.61 | 0.695 | 0.637 | 0.891 | 0.656 |
| 8.56 | 0.702 | 0.606 | 0.925 | 0.593 |
| 10.52 | 0.540 | 0.658 | 0.875 | 0.262 |
| 12.49 | 0.496 | 0.739 | 0.835 | 0.078 |
| 14.45 | 0.502 | 0.737 | 0.841 | 0.226 |

Hop 41 takes the ion from the site of atom 16 in cell [0 0 0] to that of atom 9. At the highest image its neighbours are Fe at 2.38, Li at 2.51, Fe at 2.91, Br at 3.27, Br at 3.39, Br at 3.66 Å. The tries that converged had saddles at 1.090, 1.090 and 1.197 eV.

| Path (Å) | x | y | z | Energy (eV) |
| --- | --- | --- | --- | --- |
| 0.00 | 0.133 | 0.714 | 0.020 | 0.116 |
| 2.25 | 0.157 | 0.729 | 0.026 | 0.459 |
| 4.51 | 0.131 | 0.687 | 0.040 | 0.522 |
| 6.76 | 0.150 | 0.703 | 0.040 | 0.031 |
| 9.01 | 0.183 | 0.615 | 0.067 | 0.686 |
| 11.25 | 0.181 | 0.490 | 0.103 | 1.090 |
| 14.06 | 0.100 | 0.445 | 0.243 | 0.246 |
| 16.85 | 0.048 | 0.450 | 0.283 | 0.098 |
| 19.63 | 0.065 | 0.454 | 0.283 | 0.227 |

Hop 42 takes the ion from the site of atom 16 in cell [0 0 0] to that of atom 10. At the highest image its neighbours are Fe at 2.35, Li at 2.44, Br at 3.52, Br at 3.53, Br at 3.57, Fe at 3.76 Å. The tries that converged had saddles at 0.434 and 0.432 eV.

| Path (Å) | x | y | z | Energy (eV) |
| --- | --- | --- | --- | --- |
| 0.00 | 0.142 | 0.742 | 0.030 | 0.014 |
| 1.27 | 0.164 | 0.704 | 0.040 | 0.019 |
| 2.55 | 0.228 | 0.605 | 0.060 | 0.247 |
| 3.84 | 0.325 | 0.485 | 0.073 | 0.432 |
| 5.17 | 0.421 | 0.434 | 0.087 | 0.424 |
| 6.51 | 0.426 | 0.402 | 0.092 | 0.419 |
| 7.84 | 0.452 | 0.348 | 0.121 | 0.373 |
| 9.17 | 0.483 | 0.291 | 0.151 | 0.218 |
| 10.50 | 0.486 | 0.266 | 0.152 | 0.226 |

Hop 43 takes the ion from the site of atom 16 in cell [1 −1 1] to that of atom 15. At the highest image its neighbours are Fe at 3.50, Fe at 3.53, Br at 3.66, Br at 3.67, Br at 3.74, Br at 3.74 Å.

| Path (Å) | x | y | z | Energy (eV) |
| --- | --- | --- | --- | --- |
| 0.00 | 1.152 | -0.263 | 1.030 | 0.222 |
| 0.92 | 1.122 | -0.203 | 1.011 | 0.270 |
| 1.83 | 1.079 | -0.148 | 0.994 | 0.465 |
| 2.74 | 1.037 | -0.095 | 0.983 | 0.876 |
| 3.64 | 1.000 | -0.001 | 1.000 | 1.742 |
| 4.56 | 0.963 | 0.094 | 1.018 | 0.879 |
| 5.48 | 0.921 | 0.147 | 1.006 | 0.461 |
| 6.40 | 0.877 | 0.204 | 0.989 | 0.268 |
| 7.32 | 0.848 | 0.263 | 0.971 | 0.225 |

A hop's forward barrier is its saddle less its start, and its backward one the saddle less its end. The last column is the furthest that any other atom ends from where it began, which is large when the hop rearranges its surroundings.

| Hop | Length (Å) | Start (eV) | Saddle (eV) | End (eV) | Forward (eV) | Back (eV) | Steps | Others move (Å) |
| --- | --- | --- | --- | --- | --- | --- | --- | --- |
| 1 | 3.56 | 0.224 | 1.206 | 0.262 | 0.982 | 0.944 | 71 | 1.02 |
| 2 | 3.64 | 0.246 | 0.696 | 0.298 | 0.449 | 0.398 | 83 | 0.60 |
| 3 | 3.65 | 0.260 | 0.392 | 0.247 | 0.132 | 0.145 | 89 | 0.50 |
| 4 | 3.65 | 0.260 | 0.774 | 0.298 | 0.514 | 0.476 | 55 | 0.53 |
| 5 | 3.66 | 0.002 | 0.270 | 0.223 | 0.268 | 0.047 | 57 | 2.94 |
| 6 | 3.67 | 0.247 | 0.392 | 0.260 | 0.145 | 0.132 | 56 | 0.53 |
| 7 | 3.68 | 0.116 | 0.664 | 0.313 | 0.548 | 0.351 | 98 | 1.96 |
| 8 | 3.70 | 0.316 | 0.650 | 0.177 | 0.334 | 0.472 | 221 | 1.68 |
| 9 | 3.70 | 0.263 | 0.473 | 0.298 | 0.209 | 0.175 | 47 | 0.54 |
| 10 | 3.71 | 0.248 | 0.563 | 0.298 | 0.315 | 0.265 | 56 | 0.59 |
| 11 | 3.72 | 0.115 | 1.749 | 0.262 | 1.634 | 1.487 | 129 | 1.12 |
| 12 | 3.72 | 0.009 | 0.550 | 0.314 | 0.541 | 0.236 | 78 | 2.64 |
| 13 | 3.74 | 0.115 | 1.479 | 0.005 | 1.364 | 1.473 | 99 | 1.20 |
| 14 | 3.75 | 0.003 | 0.577 | 0.318 | 0.574 | 0.259 | 237 | 3.20 |
| 15 | 3.78 | 0.246 | 1.623 | 0.299 | 1.377 | 1.324 | 86 | 0.47 |
| 16 | 3.79 | 0.007 | 1.711 | 0.262 | 1.704 | 1.448 | 80 | 1.27 |
| 17 | 3.79 | 0.007 | ends merged | 0.001 |  |  |  | 0.08 |
| 18 | 3.81 | 0.113 | 1.022 | 0.262 | 0.908 | 0.760 | 86 | 1.10 |
| 19 | 3.82 | 0.010 | 0.575 | 0.244 | 0.565 | 0.331 | 249 | 1.32 |
| 20 | 3.83 | 0.246 | 1.771 | 0.246 | 1.525 | 1.525 | 60 | 0.46 |
| 21 | 3.85 | 0.115 | 0.524 | 0.179 | 0.409 | 0.345 | 330 | 2.33 |
| 22 | 3.85 | 0.298 | 0.851 | 0.111 | 0.552 | 0.739 | 165 | 1.13 |
| 23 | 3.87 | 0.315 | 1.153 | 0.247 | 0.838 | 0.906 | 109 | 1.69 |
| 24 | 3.88 | 0.262 | 1.436 | 0.315 | 1.174 | 1.121 | 90 | 1.81 |
| 25 | 3.89 | 0.013 | 0.545 | 0.315 | 0.532 | 0.230 | 233 | 1.74 |
| 26 | 3.89 | 0.007 | 0.475 | 0.113 | 0.467 | 0.361 | 155 | 1.99 |
| 27 | 3.90 | 0.114 | 1.242 | 0.297 | 1.128 | 0.945 | 99 | 1.09 |
| 28 | 3.91 | 0.297 | 1.290 | 0.299 | 0.993 | 0.991 | 69 | 0.49 |
| 29 | 3.92 | 0.246 | 1.288 | 0.115 | 1.042 | 1.172 | 64 | 1.11 |
| 30 | 3.92 | 0.012 | 1.674 | 0.314 | 1.661 | 1.360 | 193 | 1.75 |
| 31 | 3.94 | 0.299 | 1.417 | 0.263 | 1.118 | 1.154 | 75 | 0.53 |
| 32 | 3.94 | 0.248 | 0.663 | 0.112 | 0.415 | 0.550 | 230 | 1.15 |
| 33 | 3.94 | 0.309 | 1.346 | 0.298 | 1.037 | 1.047 | 103 | 1.72 |
| 34 | 4.00 | 0.297 | 1.385 | 0.247 | 1.089 | 1.138 | 55 | 0.51 |
| 35 | 4.04 | 0.312 | 1.041 | 0.175 | 0.729 | 0.866 | 115 | 2.44 |
| 36 | 4.05 | 0.008 | 1.723 | 0.000 | 1.715 | 1.723 | 111 | 3.39 |
| 37 | 4.09 | 0.311 | 2.109 | 0.261 | 1.798 | 1.848 | 97 | 1.64 |
| 38 | 4.17 | 0.006 | 1.770 | 0.299 | 1.764 | 1.471 | 77 | 1.24 |
| 39 | 4.25 | 0.247 | 1.873 | 0.116 | 1.626 | 1.757 | 84 | 1.11 |
| 40 | 4.36 | 0.007 | 0.656 | 0.226 | 0.649 | 0.430 | 177 | 1.20 |
| 41 | 4.42 | 0.116 | 1.090 | 0.227 | 0.974 | 0.863 | 191 | 1.72 |
| 42 | 4.44 | 0.014 | 0.432 | 0.226 | 0.418 | 0.206 | 249 | 1.21 |
| 43 | 4.44 | 0.222 | 1.742 | 0.225 | 1.520 | 1.518 | 74 | 1.08 |

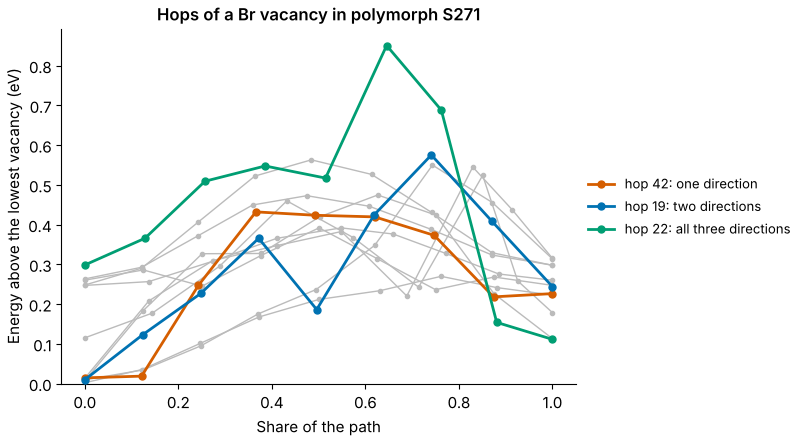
The energy along the ten lowest hops of a Br vacancy in polymorph S271, and 2 more that open a way across, with a point for each image of the band. Those whose ends merged are left out. The coloured ones are those that first open a way across the crystal.

The ends also give a vacancy's energy on each kind of site. Where the lowest and highest differ, the vacancy can relax in more than one way.

| Atoms | Lowest end (eV) | Highest end (eV) |
| --- | --- | --- |
| 15 and 16 | 0.000 | 0.227 |
| 8 and 10 | 0.005 | 0.014 |
| 9 and 13 | 0.111 | 0.116 |
| 7 and 18 | 0.244 | 0.248 |
| 11 and 20 | 0.260 | 0.263 |
| 12 and 19 | 0.297 | 0.299 |
| 14 and 17 | 0.309 | 0.318 |

An easy hop may only rattle a vacancy between two sites. So the hops and their copies under the symmetry were added in order of their saddles, until they joined a site to its own image in another cell. That saddle, measured from the lowest vacancy, is the barrier to crossing the crystal.

| Crosses | Barrier (eV) | Set by hop |
| --- | --- | --- |
| along [1 0 0] | 0.432 | 42 |
| within the (0 1 −1) planes | 0.575 | 19 |
| in all three directions | 0.851 | 22 |

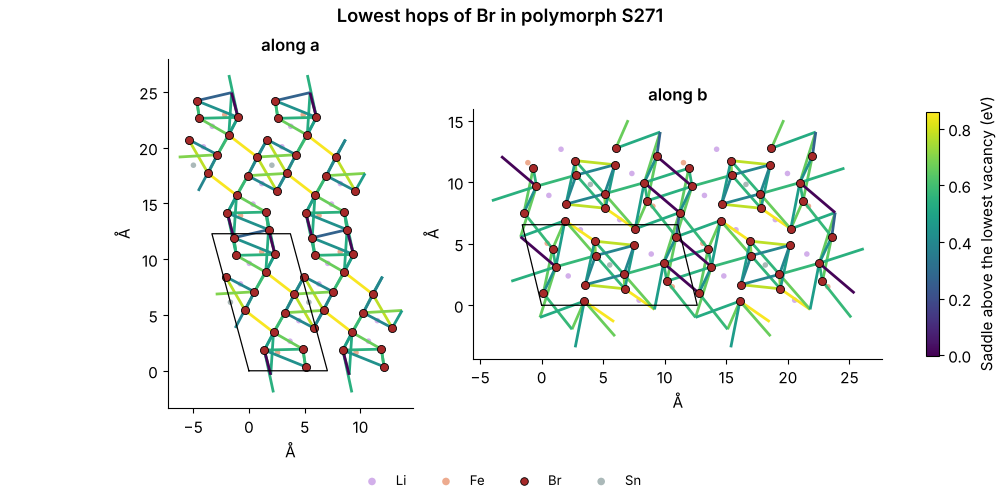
The Br sites of polymorph S271 (outlined) and the hops between them whose saddles lie at most 0.85 eV above the lowest vacancy, drawn as straight lines and coloured by that height. They cross the crystal in all three directions. The black outline is the smallest cell (a, b, c = 6.73, 7.04, 13.04 Å; α, β, γ = 104°, 103°, 92°), whose axes needn't be the conventional cell's. Hops that overlap in projection may lie at different depths. Some lines join two sites that share one split vacancy.

A vacancy's strain and charge reach its images, so the limiting hops were found again in 3×3×2 cells (378 sites, 19.6 Å wide). The largest of the changes in a hop's forward barrier, its backward barrier and its saddle's height above the band's lowest point is taken as the error, or 0.01 eV if it's less.

| Hop | The band's energies in the larger box (eV) | Forward and back there (eV) | In the first box (eV) |
| --- | --- | --- | --- |
| 19 | 0.000, 0.096, 0.204, 0.283, 0.149, 0.370, 0.527, 0.367, 0.210 | 0.527, 0.317 | 0.565, 0.331 |
| 22 | 0.000, 0.117, 0.248, 0.238, 0.458, -0.118, 0.080, -0.141, 0.418 | 0.458, 0.041 | 0.552, 0.739 |
| 42 | 0.000, 0.078, 0.322, 0.430, 0.430, 0.433, 0.270, 0.224, 0.521 | 0.521, 0.000 | 0.418, 0.206 |

In hops 42 and 22 the difference between the ends, or the band's dip below its start, changes by over 0.1 eV, so the vacancy relaxed differently in the larger box.

A Br vacancy crosses the crystal along [1 0 0] over 0.43 ± 0.21 eV, within the (0 1 −1) planes over 0.58 ± 0.04 eV and in all three directions over 0.85 ± 0.70 eV. The error is the change in the limiting hop's own barrier in a larger box,
  though a way in more directions may need an earlier row's hop too, and share its error. It leaves out any change in that hop's height above the lowest vacancy, and the potential's own error.

With no vacancies put in, no diffusion of Br through the framework was resolved in 40 ps at up to 575 K.

### Diffusion of Li with vacancies

A perfect crystal this small has no vacancies, so 1 of its 48 Li ions was taken out, at random, and the cell was given a charge of -1. That stands for a doped sample whose dopants don't trap the vacancies. Each run had the lattice of the perfect crystal at its temperature, settled for 10 ps and was followed for 120 ps. D is a sixth of the slope of the mean squared displacement, between a tenth and four tenths of the run, with an error from resampling the ions. A hop is a move of over 1.8 Å in 2 ps. A run counts if under a tenth of the other atoms ended over 2 Å from where they began, and either D is over three times its error with ten ions beyond 2 Å, or over twice its error with five beyond 6 Å.

| Time (ps) | 410 K (Å²) | 450 K (Å²) | 490 K (Å²) | 530 K (Å²) | 580 K (Å²) |
| --- | --- | --- | --- | --- | --- |
| 0.1 | 0.425 | 0.471 | 0.524 | 0.573 | 0.641 |
| 0.2 | 0.497 | 0.582 | 0.682 | 0.791 | 0.942 |
| 0.3 | 0.607 | 0.719 | 0.850 | 0.995 | 1.226 |
| 0.6 | 0.733 | 0.924 | 1.128 | 1.365 | 1.806 |
| 1.1 | 0.799 | 1.065 | 1.344 | 1.674 | 2.395 |
| 2.0 | 0.856 | 1.185 | 1.612 | 1.988 | 3.189 |
| 3.6 | 0.912 | 1.342 | 1.980 | 2.460 | 4.443 |
| 6.6 | 0.999 | 1.544 | 2.558 | 3.058 | 6.590 |
| 12.0 | 1.132 | 1.746 | 3.494 | 4.320 | 10.049 |
| 18.0 | 1.217 | 1.929 | 4.460 | 5.515 | 13.891 |
| 24.0 | 1.265 | 2.025 | 5.545 | 6.569 | 18.293 |
| 30.0 | 1.387 | 2.115 | 6.621 | 7.946 | 22.416 |
| 36.0 | 1.441 | 1.949 | 7.712 | 9.012 | 27.026 |
| 42.0 | 1.387 | 1.872 | 8.899 | 10.400 | 31.602 |
| 48.0 | 1.349 | 1.933 | 9.408 | 12.105 | 36.096 |

The Nernst–Einstein conductivity is σ = n q² D / kT, which takes the ions to move independently. The second conductivity uses the displacement of all the ions together over 5 ps, which includes their correlations but is noisier, and counts hops that are later undone. Where under two ions went beyond 6 Å, the motion may be only local, and both are upper limits.

| T (K) | Hops | Ions beyond 2 Å | Beyond 6 Å | Other atoms moved (%) | D (cm²/s) | Principal values of D (cm²/s) | σ, independent (S/cm) | σ, together (S/cm) |
| --- | --- | --- | --- | --- | --- | --- | --- | --- |
| 410 | 62 | 1 | 0 | 0 | not resolved |  |  |  |
| 450 | 137 | 5 | 1 | 0 | not resolved |  |  |  |
| 490 | 207 | 11 | 6 | 0 | 2.86e-6 ± 1.10e-6 | 5.20e-6, 3.16e-6, 2.02e-7 | 6.75e-2 | 1.15e-1 ± 2.70e-2 |
| 530 | 258 | 17 | 9 | 0 | 3.53e-6 ± 1.21e-6 | 6.58e-6, 3.03e-6, 9.80e-7 | 7.64e-2 | 1.43e-1 ± 3.39e-2 |
| 580 | 523 | 32 | 27 | 0 | 1.21e-5 ± 1.94e-6 | 1.75e-5, 1.38e-5, 5.14e-6 | 2.38e-1 | 3.80e-1 ± 8.33e-2 |

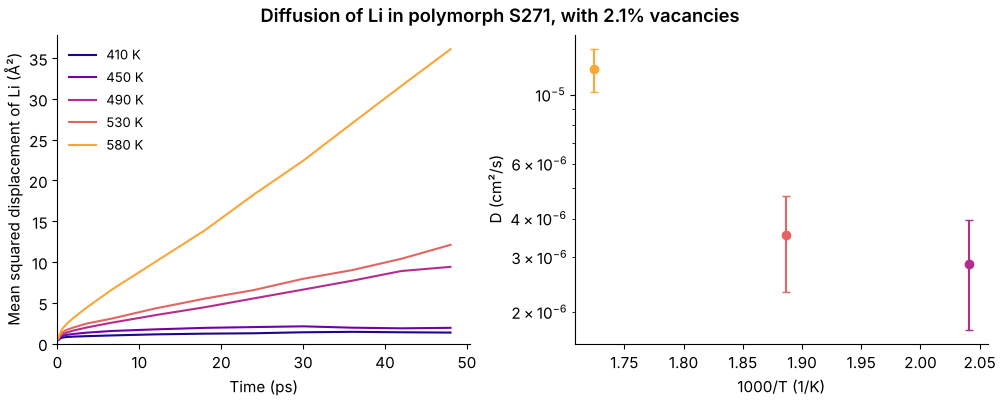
The mean squared displacement of Li in polymorph S271 with 2.1% of its sites empty, and its diffusion coefficient against inverse temperature in the runs with a resolved D and an intact framework.

At 580 K the slope is 0.728 Å²/ps, so D = 0.728/6 Å²/ps = 1.21 × 10⁻⁵ cm²/s. There n = 47/7695 Å³ = 6.11 × 10²¹ cm⁻³, q = e and kT = 0.0500 eV. So σ = 6.11 × 10²¹ × 1.602 × 10⁻¹⁹ × 1.21 × 10⁻⁵ / 0.0500 = 2.38 × 10⁻¹ S/cm.

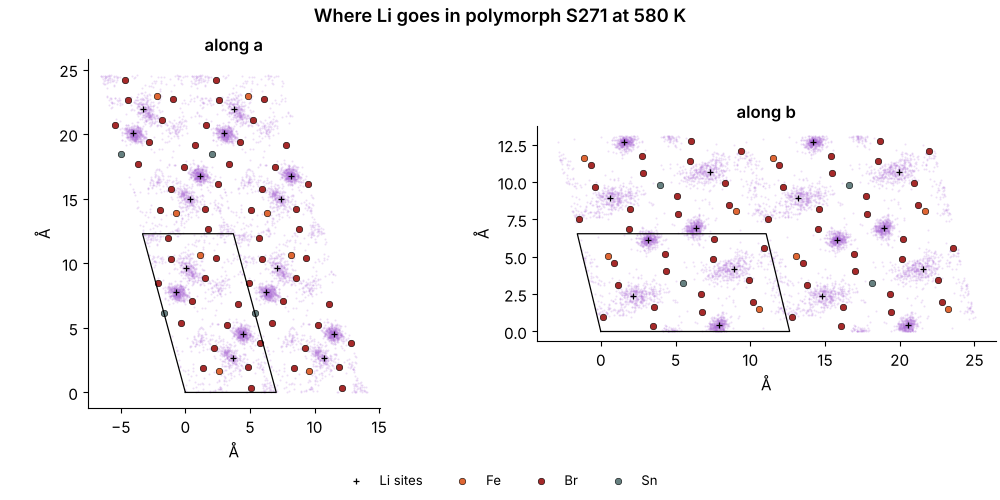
The positions that Li took in polymorph S271 at 580 K (small dots), from 40 frames folded into one cell and repeated. Crosses are its sites at rest, and circles the other atoms.

With 1 vacancy on 48 Li sites (2.1%), Li has a D of 1.2 × 10⁻⁵ cm²/s at 580 K, which by Nernst and Einstein is a conductivity of 2.4 × 10⁻¹ S/cm. An Arrhenius line through the runs in which ions travelled passes well above the run at 450 K, so no activation energy is given. The number of vacancies was chosen and not calculated. The perfect crystal's D at 575 K is 5.35 × 10⁻⁶/1.21 × 10⁻⁵ = 44% of that with vacancies at 580 K. So there much of the motion needs no vacancy put in, and a colder crystal need not follow the same trend.

